# Simulated properties of BaEuZnBr6, polymorph S326

The nominal charges in BaEuZnBr6 are Ba +2, Eu +2, Zn +2 and Br -1. A structure search gave the polymorphs and their orderings their names. “The learned potential” is the interatomic potential of that search. Our DFT code, like VASP, is a plane-wave DFT code. r²SCAN+EpsX is a hybrid whose share of exact exchange is set by the crystal's calculated ε∞. These logs supplement a report on the compound, whose other calculations supply the inputs that aren't derived here.

S326, an ordered state, as relaxed in r²SCAN+rVV10 with no U, in fractional coordinates:
Pc; a 6.844, b 8.095, c 11.777, α 90.0, β 124.1, γ 90.0
Ba 2a 0.276 0.355 0.749
Eu 2a 0.694 0.866 0.758
Zn 2a 0.985 0.237 0.007
Br 2a 0.360 0.401 0.058
Br 2a 0.101 0.727 0.748
Br 2a 0.814 0.767 0.255
Br 2a 0.201 0.956 0.052
Br 2a 0.612 0.935 0.456
Br 2a 0.770 0.428 0.449
Ba has 9 Br at 3.24–3.78 Å; Eu has 8 Br at 3.07–3.33 Å; Zn has 6 Br at 2.50–2.97 Å.
By those neighbours, the Ba polyhedra share corners with one another and form sheets; the Eu polyhedra share corners with one another and form sheets; no two Zn share an anion. All the bonds between cations and anions together form a three-dimensional network.

A calculation below may use another cell or other axes, or relax the structure again.

## Magnetism of BaEuZnBr6, polymorph S326

These runs look for the magnetic ground state. They fix a Hubbard U, try several fillings of the open shells, and go on to compare spin orders where there are any to compare.

Starting structure, polymorph S326, as r²SCAN+rVV10 relaxed it
atoms  volume (Å³ an atom)
18     30.014

Mean energy of the shell's filled levels (eV), polymorph S326, and the U at which r²SCAN+U meets HSE06: U in + (HSE06 − at U in) / (at U in + 1 − at U in)
element  measured from                       HSE06  at U in  at U in + 1  U (eV)
Eu       the mean of the filled Br p levels  3.165  2.594    2.1          2.85

Mean energy of the shell's filled levels (eV), polymorph S326, and the U at which r²SCAN+U meets HSE06: U in + (HSE06 − at U in) / (at U in + 1 − at U in)
element  measured from                       HSE06  at U in  at U in + 1  U (eV)
Eu       the mean of the filled Br p levels  3.164  3.159    2.668        2.84

U by element, polymorph S326. The U used comes from the state before the last search, as the mean over that element's sites, and the last column is how far it moves when recalculated in that search's lowest state
element  U used (eV)  from              change (eV)
Eu       2.85         matched to HSE06  -0.01

Occupation-matrix control in r²SCAN+U, polymorph S326, Eu with 7 electrons: 1 of 1 starts converged (its two orbital bases give 1 distinct high-spin filling), and the lowest 1 are listed
start                                              above lowest (eV an ion)  gap (eV)  moments (μB)
↑ x3 y3 z3 x(y2-z2) y(z2-x2) z(x2-y2) xyz, ↓ none  0.0000                    2.37      Eu +6.92,+6.92

Our DFT code, U-ramping in r²SCAN+U, polymorph S326 (some columns)
ramp step   1: up U = 0.0000 eV  F+E_penalty+E_count = -69689.90360366 eV  (n_scf = 22, accepted)
ramp step   2: up U = 0.2500 eV  F+E_penalty+E_count = -69689.89346805 eV  (n_scf = 9, accepted)
ramp step   3: up U = 0.5000 eV  F+E_penalty+E_count = -69689.88382279 eV  (n_scf = 9, accepted)
ramp step   4: up U = 1.0000 eV  F+E_penalty+E_count = -69689.86579463 eV  (n_scf = 10, accepted)
ramp step   5: up U = 1.5000 eV  F+E_penalty+E_count = -69689.84918213 eV  (n_scf = 9, accepted)
ramp step   6: up U = 2.2500 eV  F+E_penalty+E_count = -69689.82640697 eV  (n_scf = 9, accepted)
ramp step   7: up U = 2.8500 eV  F+E_penalty+E_count = -69689.80970742 eV  (n_scf = 8, accepted)

The routes to the ground state at that U, polymorph S326. Each is named for its start, which the run is free to leave. The fillings tried have the nominal charge's count of electrons, or one within an electron of it. Where none of them beat the state that the search began with, an element's lowest filling is that state's
route                          E (eV)        gap (eV)  moments (μB)
lowest of all                  -69689.80971  2.37      Eu +6.92,+6.92
each element's lowest filling  -69689.80971  2.37      Eu +6.92,+6.92
Our code's search              -69689.80971  2.37      Eu +6.92,+6.92
U-ramping                      -69689.80971  2.37      Eu +6.92,+6.92

The state that goes on, after relaxation of the cell and atoms in r²SCAN+U+D4, polymorph S326
state      atoms  volume (Å³ an atom)  space group  E (eV)       gap (eV)  moments (μB)
filling 1  18     30.73                Pc           -69691.5408  2.421     Eu +6.93,+6.93

The primitive cell to which the supercells and wavevectors below refer, and its spins, polymorph S326
a =   6.8670  -0.0006   0.0037  (Å; length 6.867)
b =  -0.0007   8.2674   0.0006  (Å; length 8.267)
c =   0.2584   0.0006   9.7432  (Å; length 9.747)
element  fractional position   moment (μB)
Eu       0.0647 0.8671 0.2415  +6.93
Eu       0.5647 0.1333 0.7417  +6.93

Collinear spin orders in r²SCAN+U, polymorph S326: the lowest 14 of 18, each against parallel spins in its own supercell (rows of the matrix on the primitive cell)
supercell    spins   above parallel (meV a primitive cell)  gap (eV)
100/010/001  ud      -0.072                                 2.45
100/030/001  uuuddd  -0.067                                 2.45
100/020/001  uudd    -0.064                                 2.45
100/030/001  uuuudd  -0.043                                 2.43
100/010/002  uudd    -0.034                                 2.44
100/011/002  uudd    -0.014                                 2.44
100/030/001  ududdu  0.000                                  2.43
101/010/003  ududdu  0.015                                  2.44
100/020/001  uddu    0.038                                  2.43
102/010/003  uuuddu  0.038                                  2.43
101/010/002  uddu    0.057                                  2.43
101/011/002  uudd    0.079                                  2.43
102/010/003  uududd  0.122                                  2.45
200/010/001  uudd    0.136                                  2.44

The order that is called the lowest from here on, polymorph S326
ud in 100/010/001

Heisenberg fit, E = −Σ J s·s′ over pairs of unit spins within 10.05 Å, polymorph S326: 18 orders, rms energy 0.107 meV, rms miss of an order that is left out 0.004 meV
pair   distance (Å)  pairs a cell  J (meV)  error (meV)
Eu–Eu  6.28–6.29     2             0.009    0.000
Eu–Eu  6.42–6.43     2             -0.030   0.000
Eu–Eu  6.87–6.87     2             0.043    0.000
Eu–Eu  8.27–8.27     2             0.005    0.000
Eu–Eu  8.45–8.45     2             0.003    0.000
Eu–Eu  8.56–8.56     2             0.001    0.000
Eu–Eu  9.75–9.75     2             0.000    0.000

Our DFT code, HSE06, polymorph S326, the lowest order, run in supercell 100/010/002
Crystal: 36 atoms, lattice volume = 1106.264 Å³
Magnetization: 0.0000 μB (162.0000 up, 162.0000 down)
Absolute magnetization: 28.4173 μB (∫|ρ↑−ρ↓|, with the PAW one-centre terms)
E sigma→0 (E₀):  -139075.754853 eV

Our DFT code, HSE06, polymorph S326, a rival (uudd in 100/010/002), run in supercell 100/010/002
Crystal: 36 atoms, lattice volume = 1106.264 Å³
Magnetization: 0.0000 μB (162.0000 up, 162.0000 down)
Absolute magnetization: 28.4200 μB (∫|ρ↑−ρ↓|, with the PAW one-centre terms)
E sigma→0 (E₀):  -139075.754924 eV

That rival above the lowest order, polymorph S326. It is the closest among the orders that fit one supercell with the lowest, kept their moments before the hybrid and differ from it in the fitted pairs' alignments. The hybrid's difference is rounded to a hundredth of a meV
functional  meV a primitive cell
r²SCAN+U    0.038
HSE06       -0.040
other orders that lie below that rival in r²SCAN+U and weren't run in HSE06: 3, the nearest within 0.005 meV of the lowest

Classical Monte Carlo on the fitted couplings, without anisotropy, polymorph S326. The order parameter m is the root of the spins' share in their strongest wavevector, and the other columns are the largest cell's. χ is from the net moment's mean square with nothing subtracted, so in a cell with a net moment it grows with the cell
T (K)   m, 288 spins  m, 1280 spins  m, 3360 spins  C (k_B a spin)  χ (μB/T a spin)  net moment / saturation  wavevector
0.05    0.847         0.828          0.878          1.07            28               0.006                    0 0 0
0.0663  0.758         0.813          0.813          1.00            26               0.006                    0 0 0
0.088   0.732         0.743          0.612          1.19            25.1             0.007                    0 0.083 0
0.117   0.674         0.703          0.644          0.96            26.1             0.008                    0 0 0
0.155   0.605         0.598          0.595          1.10            27.9             0.010                    0 0.083 0
0.206   0.509         0.462          0.415          1.30            28.1             0.012                    0 0.083 0
0.273   0.395         0.244          0.178          1.47            30.6             0.014                    0 0.083 0
0.362   0.281         0.153          0.101          0.85            32.8             0.017                    0 0.083 0
0.481   0.223         0.122          0.079          0.52            28.1             0.018                    0 0.083 0

Peaks in that Monte Carlo, polymorph S326
spins  peak of m's variance (K)  maximum of smoothed C (K)  its height (k_B a spin)
288    0.08                      0.293                      1.48
1280   0.13                      0.237                      1.75
3360   0.16                      0.237                      1.68
peak of m's variance for 8 sets of couplings drawn from the fit's errors, each cooled through half as many temperatures, 288 spins (K): 0.09, 0.15, 0.1, 0.11, 0.06, 0.1, 0.22, 0.06
their standard deviation (K): 0.05
m at the lowest temperature (0.014 K), from the smallest cell to the largest: 0.924, 0.763, 0.710
the largest cell's strongest wavevector at the 35 temperatures below the peak: 0 0 0 at 30; 0 0.083 0 at 5
its highest m there: 0.878

The lowest order after its own relaxation in r²SCAN+U+D4, polymorph S326
state         atoms  volume (Å³ an atom)  space group  E (eV)        gap (eV)  moments (μB)
lowest order  18     30.73                Pc           -69691.54088  2.449     Eu +6.93,-6.93



Our DFT code, the lowest of the runs with spin–orbit coupling, polymorph S326. Fully relativistic potentials give this energy a zero of its own
Magnetization: |M| = 0.0000 μB,  M = (-0.0000, -0.0000, -0.0000) μB
E sigma→0 (E₀):  -69581.036484 eV
--- Hubbard shell moments (per corrected site; Tr N in electrons; μ in μ_B) ---
  shell 0 (Eu): Tr N=7.0049  μ_S=(+5.5015, -0.0167, -4.2527)  μ_L=(+0.0057, +0.0001, -0.0045)  μ=(+5.5072, -0.0166, -4.2572)
  shell 1 (Eu): Tr N=7.0049  μ_S=(-5.5015, +0.0167, +4.2527)  μ_L=(-0.0057, +0.0001, +0.0045)  μ=(-5.5072, +0.0168, +4.2572)

Our DFT code, high-frequency dielectric tensor by linear response in HSE06, polymorph S326, and the hybrid's share of exact exchange
  3.478    0.000    0.004
  0.000    3.528   -0.000
  0.004   -0.000    3.596
3 / trace = 3 / 10.601 = 0.283
Our DFT code warned that the k-mesh looks too coarse for this response.

On the structure relaxed in r2SCAN+EpsX+D4, polymorph S326 (18 atoms, Pc, 30.488 Å³ an atom). The gaps are between the points of a coarse k-mesh, and so are upper limits
method and order                E (eV)        gap (eV)  net moment (μB)  moments (μB)
r2SCAN+EpsX+D4, lowest order    -69678.5782   4.837     0.0              Eu +6.95,-6.95
r2SCAN+EpsX+D4, parallel spins  -69678.57784  4.808     14.0             Eu +6.95,+6.95
HSE06+D4, lowest order          -69542.24641  3.238     0.0              Eu +6.93,-6.93

The lowest order's own cell after that relaxation, and its moments over 0.3 μB, polymorph S326
a =   6.8468  -0.0001   0.0078  (Å; length 6.847)
b =  -0.0001   8.2479  -0.0001  (Å; length 8.248)
c =   0.2634  -0.0001   9.7183  (Å; length 9.722)
element  fractional position   moment (μB)
Eu       0.0645 0.8668 0.2413  +6.95
Eu       0.5646 0.1338 0.7414  -6.95

### Limits

An order is the lowest only among the collinear ones that were tried, and on the one state of the open shells that they started from. Any temperature is for classical spins with fitted couplings. For an open f shell that isn't half filled, those leave out the shell's large anisotropy, and the temperature is no prediction.

## Charges and bonding of BaEuZnBr6 in polymorph S326

It is one ordered structure, in space group Pc.

Bader's analysis divides space at the surfaces across which the electron density has no gradient, so that each nucleus has a basin. The basins were found in the density of all electrons, rebuilt from the projector-augmented waves, with the weights of Yu and Trinkle in critic2. The smooth valence density was then added up in them, since a grid can't resolve the cusps at the nuclei.

The cell has 18 atoms, and these vectors in Å, which fix the axes x, y and z and all fractional coordinates: a₁ = (6.8436, 0.0000, -0.0044); a₂ = (0.0000, 8.0952, 0.0000); a₃ = (0.2460, 0.0000, 9.7517). The density is that of r²SCAN+rVV10 in VASP at 600 eV, on a 4×3×3 mesh of k-points, and is tabulated on a grid of 120×144×180 points. A Hubbard U − J of 5.3 eV on the f shell of Eu is added, as calculated in VASP for this composition, chosen within the range tried to match HSE06's gap, and the structure is kept as it was relaxed, without a U and with the relaxation's own spins. The spins are in the lowest collinear order that was found for a cell of 18 atoms, with opposed sublattices.

```
       N       E                     dE             d eps       ncg     rms          rms(c)
DAV:   1     0.191653127870E+04    0.19165E+04   -0.69369E+04  8100   0.211E+03
DAV:   2     0.197186816279E+03   -0.17193E+04   -0.16241E+04  9330   0.553E+02
DAV:   3    -0.305990431099E+03   -0.50318E+03   -0.48794E+03 13050   0.305E+02
DAV:   4    -0.356335111582E+03   -0.50345E+02   -0.49759E+02 13110   0.121E+02
DAV:   5    -0.359771159001E+03   -0.34360E+01   -0.34134E+01 14085   0.353E+01
DAV:   6    -0.360045188484E+03   -0.27403E+00   -0.27332E+00 14460   0.975E+00    0.510E+01
DAV:   7    -0.338879384893E+03    0.21166E+02   -0.13088E+01 12960   0.574E+01    0.327E+01
DAV:   8    -0.340071198603E+03   -0.11918E+01   -0.50175E+00 13815   0.201E+01    0.281E+01
DAV:   9    -0.340055110582E+03    0.16088E-01   -0.97690E-01 14685   0.467E+00    0.256E+01
DAV:  10    -0.340090149756E+03   -0.35039E-01   -0.32448E-01 14835   0.284E+00    0.186E+01
DAV:  11    -0.340124246826E+03   -0.34097E-01   -0.61525E-01 13350   0.559E+00    0.177E+01
DAV:  12    -0.340179144890E+03   -0.54898E-01   -0.30086E-01 14700   0.299E+00    0.460E+00
DAV:  13    -0.340184567691E+03   -0.54228E-02   -0.93337E-02 14670   0.170E+00    0.585E-01
DAV:  14    -0.340180397012E+03    0.41707E-02   -0.52819E-02 13560   0.121E+00    0.413E-01
DAV:  15    -0.340182387615E+03   -0.19906E-02   -0.24068E-02 15945   0.524E-01    0.370E-01
DAV:  16    -0.340183800438E+03   -0.14128E-02   -0.13132E-02 15135   0.300E-01    0.170E-01
DAV:  17    -0.340184605146E+03   -0.80471E-03   -0.81515E-03 15945   0.220E-01    0.137E-01
DAV:  18    -0.340185120132E+03   -0.51499E-03   -0.52136E-03 15420   0.150E-01    0.822E-02
DAV:  19    -0.340185458150E+03   -0.33802E-03   -0.35635E-03 15120   0.109E-01    0.648E-02
DAV:  20    -0.340185654364E+03   -0.19621E-03   -0.21969E-03 14625   0.897E-02    0.461E-02
DAV:  21    -0.340185787465E+03   -0.13310E-03   -0.13190E-03 11790   0.615E-02    0.509E-02
DAV:  22    -0.340185877663E+03   -0.90198E-04   -0.91127E-04  9375   0.493E-02    0.529E-02
DAV:  23    -0.340185934910E+03   -0.57246E-04   -0.56358E-04  8535   0.420E-02    0.636E-02
DAV:  24    -0.340185966084E+03   -0.31174E-04   -0.31661E-04  8160   0.333E-02    0.579E-02
DAV:  25    -0.340185983076E+03   -0.16993E-04   -0.19947E-04  7545   0.275E-02    0.414E-02
DAV:  26    -0.340185993443E+03   -0.10367E-04   -0.12751E-04  7410   0.247E-02    0.238E-02
DAV:  27    -0.340186000298E+03   -0.68547E-05   -0.80148E-05  7410   0.217E-02    0.177E-02
DAV:  28    -0.340186004767E+03   -0.44690E-05   -0.50157E-05  7410   0.181E-02
   1 F= -.34018600E+03 E0= -.34018600E+03  d E =-.411475E-18  mag=    -0.0000
```

This is critic2's table, with the atoms in order of atomic number. Volumes are in bohr³, each of 0.14818 Å³. The last column has the valence electrons in each basin, and the columns cp, ncp and mult, which label the sites, aren't used. Nor are Pop and Lap, the sums of the whole density and its Laplacian, which the cusps spoil.

```
* Integrated atomic properties
# Integrable properties 1 to 4
# Id   cp   ncp   Name  Z   mult     Volume            Pop             Lap          electrons
  1    1    1      Zn   30  --   7.94690019E+01  2.84028020E+01 -9.81243346E-03  1.09361276E+01
  2    2    1      Zn   30  --   7.94688620E+01  2.84028008E+01 -9.81264063E-03  1.09361267E+01
  3    3    2      Br   35  --   2.31459036E+02  3.47015047E+01 -1.44124593E-02  7.69712617E+00
  4    4    3      Br   35  --   2.44095759E+02  3.46460949E+01 -1.79693098E-01  7.65933059E+00
  5    5    4      Br   35  --   2.39184038E+02  3.50244428E+01 -2.55717350E-01  7.66161779E+00
  6    6    5      Br   35  --   2.33607076E+02  3.46989484E+01  6.95595741E-02  7.70648952E+00
  7    7    6      Br   35  --   2.29903541E+02  3.46386827E+01  4.61399735E-03  7.70212803E+00
  8    8    5      Br   35  --   2.33607146E+02  3.46989476E+01  6.95647311E-02  7.70648881E+00
  9    9    6      Br   35  --   2.29903521E+02  3.46386826E+01  4.61515376E-03  7.70212781E+00
  10   10   7      Br   35  --   2.45649320E+02  3.43653769E+01 -7.42260250E-02  7.74464269E+00
  11   11   7      Br   35  --   2.45649324E+02  3.43653759E+01 -7.42255026E-02  7.74464220E+00
  12   12   4      Br   35  --   2.39184023E+02  3.50244411E+01 -2.55729611E-01  7.66161802E+00
  13   13   3      Br   35  --   2.44095651E+02  3.46460940E+01 -1.79741132E-01  7.65932962E+00
  14   14   2      Br   35  --   2.31459107E+02  3.47015032E+01 -1.44137051E-02  7.69712606E+00
  15   15   8      Ba   56  --   1.78491061E+02  5.68645051E+01  3.71787608E-01  8.43304259E+00
  16   16   8      Ba   56  --   1.78491056E+02  5.68645053E+01  3.71788579E-01  8.43304193E+00
  17   17   9      Eu   63  --   1.41039651E+02  5.92027236E+01  8.79049687E-02  1.54594967E+01
  18   18   9      Eu   63  --   1.41039841E+02  5.92027185E+01  8.79493449E-02  1.54594977E+01
------------------------------------------------------------------------------------------------
  Sum                            3.64579701E+03  7.05090150E+02 -1.02796577E-10  1.62000001E+02
```

critic2 took 3.5 s, reading the grids included, with 16 threads (AMD EPYC).

The basins hold 162.000 of the cell's 162 valence electrons, and fill 540.25 of its 540.25 Å³. An atom's charge is the valence count that the calculation gives it, less the electrons N in its basin. Its radius is that of a sphere of the basin's volume.

The moments are sums of VASP's spin density in soft-edged spheres round the atoms, as large as can be without overlapping (radii Eu 1.39 Å). They miss the spin between the spheres, so they can lie below VASP's projected moments.

| Site | Atoms | Fractional position | Valence | N | Charge (e) | Volume (Å³) | Radius (Å) | Moment in a sphere (μB) |
| --- | --- | --- | --- | --- | --- | --- | --- | --- |
| Ba | 2 | 0.473 0.355 0.251 | 10 | 8.433 | +1.567 | 26.45 | 1.85 | 0.00, 0.00 |
| Eu | 2 | 0.064 0.866 0.242 | 17 | 15.460 | +1.540 | 20.90 | 1.71 | +6.96, -6.96 |
| Zn | 2 | 0.022 0.237 0.993 | 12 | 10.936 | +1.064 | 11.78 | 1.41 | 0.00, 0.00 |
| Br1 | 2 | 0.698 0.401 0.942 | 7 | 7.697 | -0.697 | 34.30 | 2.02 | +0.01, -0.01 |
| Br2 | 2 | 0.647 0.727 0.252 | 7 | 7.659 | -0.659 | 36.17 | 2.05 | -0.01, +0.01 |
| Br3 | 2 | 0.441 0.767 0.745 | 7 | 7.662 | -0.662 | 35.44 | 2.04 | +0.01, -0.01 |
| Br4 | 2 | 0.852 0.956 0.948 | 7 | 7.707 | -0.707 | 34.62 | 2.02 | 0.00, 0.00 |
| Br5 | 2 | 0.844 0.935 0.544 | 7 | 7.702 | -0.702 | 34.07 | 2.01 | 0.00, 0.00 |
| Br6 | 2 | 0.679 0.428 0.551 | 7 | 7.745 | -0.745 | 36.40 | 2.06 | +0.01, -0.01 |

For an error bar the charges were found again in r²SCAN+U with lighter settings: 500 eV, a 2×1×1 mesh, a grid of 96×120×144 points and no rVV10.

```
* Integrated atomic properties
# Integrable properties 1 to 4
# Id   cp   ncp   Name  Z   mult     Volume            Pop             Lap          electrons
  1    1    1      Zn   30  --   7.92495125E+01  2.83753103E+01 -2.13747557E-01  1.09276078E+01
  2    2    1      Zn   30  --   7.92495125E+01  2.83753103E+01 -2.13747557E-01  1.09276078E+01
  3    3    2      Br   35  --   2.31265787E+02  3.73401067E+01 -1.79409140E-01  7.69925290E+00
  4    4    3      Br   35  --   2.44232683E+02  3.56656087E+01  6.70118588E-02  7.65944974E+00
  5    5    4      Br   35  --   2.39297221E+02  3.45233459E+01  1.12266853E+00  7.66237380E+00
  6    6    5      Br   35  --   2.33573043E+02  3.42561571E+01 -3.69172633E-01  7.70976389E+00
  7    7    6      Br   35  --   2.29755937E+02  3.69124501E+01  1.01192313E-01  7.70502115E+00
  8    8    5      Br   35  --   2.33573043E+02  3.42561571E+01 -3.69172634E-01  7.70976389E+00
  9    9    6      Br   35  --   2.29755937E+02  3.69124501E+01  1.01192313E-01  7.70502115E+00
  10   10   7      Br   35  --   2.45839590E+02  3.42768143E+01  4.67905091E-01  7.75057438E+00
  11   11   7      Br   35  --   2.45839590E+02  3.42768143E+01  4.67905091E-01  7.75057438E+00
  12   12   4      Br   35  --   2.39297221E+02  3.45233459E+01  1.12266853E+00  7.66237380E+00
  13   13   3      Br   35  --   2.44232683E+02  3.56656087E+01  6.70118588E-02  7.65944974E+00
  14   14   2      Br   35  --   2.31265787E+02  3.73401067E+01 -1.79409140E-01  7.69925290E+00
  15   15   8      Ba   56  --   1.78432801E+02  5.20118853E+01  1.89045349E-02  8.42830119E+00
  16   16   8      Ba   56  --   1.78432801E+02  5.20118853E+01  1.89045348E-02  8.42830119E+00
  17   17   9      Eu   63  --   1.41251932E+02  6.45698951E+01 -1.01535300E+00  1.54576554E+01
  18   18   9      Eu   63  --   1.41251932E+02  6.45698951E+01 -1.01535300E+00  1.54576554E+01
------------------------------------------------------------------------------------------------
  Sum                            3.64579701E+03  7.15863147E+02 -2.77533552E-11  1.62000000E+02
```

critic2 took 3.1 s, reading the grids included, with 16 threads (Intel(R) Xeon(R) Processor).

Then they were found with those settings in the hybrid HSE06, with no U.

```
       N       E                     dE             d eps       ncg     rms          rms(c)
DAV:   1    -0.115312507687E+03   -0.11531E+03   -0.45584E+00  1200   0.193E+01    0.556E+00
DAV:   2    -0.115362051279E+03   -0.49544E-01   -0.38405E-01  1500   0.301E+00    0.417E+00
DAV:   3    -0.115359858815E+03    0.21925E-02   -0.22576E-02  1440   0.111E+00    0.293E+00
DAV:   4    -0.115359180401E+03    0.67841E-03   -0.10279E-02  1860   0.566E-01    0.212E+00
DAV:   5    -0.115358936468E+03    0.24393E-03   -0.24094E-03  1320   0.202E-01    0.158E+00
DAV:   6    -0.115358887952E+03    0.48516E-04   -0.14466E-03  1230   0.111E-01    0.123E+00
DAV:   7    -0.115358863421E+03    0.24531E-04   -0.48336E-04   960   0.953E-02    0.936E-01
DAV:   8    -0.115358863136E+03    0.28497E-06   -0.24502E-04   930   0.883E-02    0.712E-01
DAV:   9    -0.115358881150E+03   -0.18014E-04   -0.17937E-04   930   0.933E-02    0.530E-01
DAV:  10    -0.115358901794E+03   -0.20644E-04   -0.12242E-04   840   0.779E-02    0.398E-01
DAV:  11    -0.115358921608E+03   -0.19815E-04   -0.92849E-05   840   0.796E-02    0.295E-01
DAV:  12    -0.115358939074E+03   -0.17465E-04   -0.75817E-05   840   0.666E-02    0.222E-01
DAV:  13    -0.115358953586E+03   -0.14512E-04   -0.56374E-05   840   0.657E-02    0.165E-01
DAV:  14    -0.115358965059E+03   -0.11473E-04   -0.44329E-05   840   0.537E-02
   1 F= -.11535897E+03 E0= -.11535897E+03  d E =-.529605E-12  mag=    -0.0000
```

```
* Integrated atomic properties
# Integrable properties 1 to 4
# Id   cp   ncp   Name  Z   mult     Volume            Pop             Lap          electrons
  1    1    1      Zn   30  --   7.85597615E+01  2.83613232E+01 -2.28369302E-01  1.09139551E+01
  2    2    1      Zn   30  --   7.85600989E+01  2.83613453E+01 -2.28357163E-01  1.09139606E+01
  3    3    2      Br   35  --   2.31427337E+02  3.73437634E+01 -1.59839996E-01  7.70274194E+00
  4    4    3      Br   35  --   2.44395577E+02  3.56699835E+01  6.36406126E-02  7.66375327E+00
  5    5    4      Br   35  --   2.39519319E+02  3.45277583E+01  1.12629162E+00  7.66664354E+00
  6    6    5      Br   35  --   2.33612909E+02  3.42594404E+01 -3.83933166E-01  7.71283862E+00
  7    7    6      Br   35  --   2.29853109E+02  3.69167178E+01  1.15078268E-01  7.70901935E+00
  8    8    5      Br   35  --   2.33612913E+02  3.42594382E+01 -3.84074473E-01  7.71283865E+00
  9    9    6      Br   35  --   2.29853066E+02  3.69167191E+01  1.15122460E-01  7.70901864E+00
  10   10   7      Br   35  --   2.46019217E+02  3.42810676E+01  4.69281574E-01  7.75464035E+00
  11   11   7      Br   35  --   2.46019222E+02  3.42810696E+01  4.69277126E-01  7.75463776E+00
  12   12   4      Br   35  --   2.39519427E+02  3.45277610E+01  1.12626823E+00  7.66664489E+00
  13   13   3      Br   35  --   2.44395545E+02  3.56699843E+01  6.36899761E-02  7.66375487E+00
  14   14   2      Br   35  --   2.31427429E+02  3.73437612E+01 -1.59826539E-01  7.70274137E+00
  15   15   8      Ba   56  --   1.77817856E+02  5.20077878E+01  9.70743166E-03  8.42450053E+00
  16   16   8      Ba   56  --   1.77817854E+02  5.20077871E+01  9.71112557E-03  8.42450091E+00
  17   17   9      Eu   63  --   1.41692907E+02  6.45634659E+01 -1.01182850E+00  1.54519055E+01
  18   18   9      Eu   63  --   1.41693467E+02  6.45637804E+01 -1.01183927E+00  1.54519045E+01
------------------------------------------------------------------------------------------------
  Sum                            3.64579701E+03  7.15862954E+02 -4.60873562E-11  1.62000000E+02
```

The error bar is the root of the sum of the squares of the two changes in each element's mean. It covers the settings and the choice between these two functionals, and not the choice of how to divide space.

| Element | First run (e) | Lighter settings (e) | HSE06 (e) | ± |
| --- | --- | --- | --- | --- |
| Ba | +1.567 | +1.572 | +1.575 | 0.006 |
| Eu | +1.540 | +1.542 | +1.548 | 0.006 |
| Zn | +1.064 | +1.072 | +1.086 | 0.016 |
| Br | -0.695 | -0.698 | -0.702 | 0.005 |

Hirshfeld's rule divides space otherwise. It shares the density at each point among the atoms in proportion to their free, neutral densities, and usually gives smaller charges. Here it was applied to the smooth valence density of the first run.

```
* Integrated atomic properties
# Integrable properties 1 to 4
# Id   cp   ncp   Name  Z   mult     Volume            Pop             Lap          electrons
  1    1    1      Zn   30  --   1.18831651E+02  2.91191228E+01  6.06322438E-01  1.16407280E+01
  2    2    1      Zn   30  --   1.18831651E+02  2.91191244E+01  6.06326225E-01  1.16407294E+01
  3    3    2      Br   35  --   1.83025847E+02  3.41184647E+01 -1.17993904E+00  7.12945485E+00
  4    4    3      Br   35  --   1.91824863E+02  3.40986517E+01 -1.03598583E+00  7.12555684E+00
  5    5    4      Br   35  --   1.88734303E+02  3.44656677E+01 -1.06088398E+00  7.11678760E+00
  6    6    5      Br   35  --   1.82755519E+02  3.41168012E+01 -1.14772858E+00  7.13856025E+00
  7    7    6      Br   35  --   1.82538629E+02  3.40618185E+01 -1.14761748E+00  7.13971993E+00
  8    8    5      Br   35  --   1.82755519E+02  3.41167998E+01 -1.14772922E+00  7.13855941E+00
  9    9    6      Br   35  --   1.82538629E+02  3.40618189E+01 -1.14761681E+00  7.13972022E+00
  10   10   7      Br   35  --   1.90853731E+02  3.37904045E+01 -1.21626242E+00  7.18337022E+00
  11   11   7      Br   35  --   1.90853731E+02  3.37904036E+01 -1.21626256E+00  7.18337033E+00
  12   12   4      Br   35  --   1.88734303E+02  3.44656669E+01 -1.06088236E+00  7.11678882E+00
  13   13   3      Br   35  --   1.91824863E+02  3.40986523E+01 -1.03598383E+00  7.12555709E+00
  14   14   2      Br   35  --   1.83025847E+02  3.41184626E+01 -1.17993959E+00  7.12945467E+00
  15   15   8      Ba   56  --   3.20708692E+02  5.82503551E+01  3.35275917E+00  9.78138456E+00
  16   16   8      Ba   56  --   3.20708692E+02  5.82503555E+01  3.35275937E+00  9.78138407E+00
  17   17   9      Eu   63  --   2.63625272E+02  6.05237930E+01  2.82933301E+00  1.67444361E+01
  18   18   9      Eu   63  --   2.63625272E+02  6.05237866E+01  2.82933152E+00  1.67444382E+01
------------------------------------------------------------------------------------------------
  Sum                            3.64579701E+03  7.05090150E+02 -7.30042693E-11  1.62000001E+02
```

critic2 took 9.2 s, reading the grids included, with 16 threads (AMD EPYC).

| Element | Valence | Mean N | Hirshfeld charge (e) | Bader charge (e) |
| --- | --- | --- | --- | --- |
| Ba | 10 | 9.781 | +0.219 | +1.567 |
| Eu | 17 | 16.744 | +0.256 | +1.540 |
| Zn | 12 | 11.641 | +0.359 | +1.064 |
| Br | 7 | 7.139 | -0.139 | -0.695 |

The nominal charges are oxidation states that were assumed with the composition, and not calculated, so they need not be this structure's. Against them the mean Bader charges are Ba +1.57 for +2 (78%), Eu +1.54 for +2 (77%), Zn +1.06 for +2 (53%) and Br -0.70 for -1 (70%).

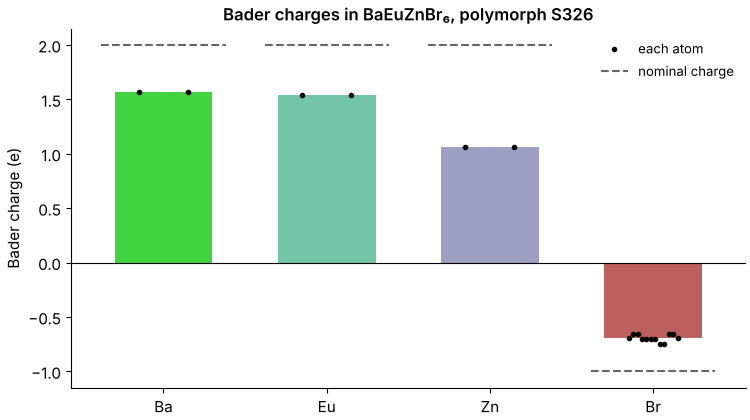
The Bader charge of each atom (dots) and each element's mean (bars), with the assumed nominal charges (dashed).

Neighbours are pairs with no third atom in the sphere that they span, and within 1.2 times either atom's nearest distance, with each distance scaled by the two covalent radii. A contact with under a fifth of the density of the densest one between the same elements is left out, as is one whose line dips twice. Along each pair's straight line the density of all electrons was interpolated, and its least value found. That lies close to the bond critical point of an unbent bond. It is low where closed shells touch, and higher where electrons are shared. Its place divides the distance into two radii.

| Pair | Distance (Å) | In the cell | Least density (e/Å³) | First radius (Å) | Second radius (Å) |
| --- | --- | --- | --- | --- | --- |
| Zn–Br2 | 2.504 | 2 | 0.369 | 1.10 | 1.40 |
| Zn–Br3 | 2.506 | 2 | 0.369 | 1.10 | 1.40 |
| Zn–Br4 | 2.599 | 2 | 0.298 | 1.14 | 1.46 |
| Zn–Br1 | 2.642 | 2 | 0.279 | 1.16 | 1.48 |
| Zn–Br5 | 2.663 | 2 | 0.269 | 1.17 | 1.49 |
| Zn–Br6 | 2.974 | 2 | 0.145 | 1.31 | 1.67 |
| Eu–Br2 | 3.066 | 2 | 0.167 | 1.47 | 1.59 |
| Eu–Br1 | 3.070 | 2 | 0.168 | 1.47 | 1.60 |
| Eu–Br3 | 3.086 | 2 | 0.163 | 1.48 | 1.60 |
| Eu–Br6 | 3.107 | 2 | 0.155 | 1.49 | 1.62 |
| Eu–Br5 | 3.135 | 2 | 0.145 | 1.50 | 1.63 |
| Eu–Br4 | 3.190 | 2 | 0.128 | 1.50 | 1.69 |
| Eu–Br5 | 3.321 | 2 | 0.096 | 1.56 | 1.76 |
| Eu–Br4 | 3.329 | 2 | 0.095 | 1.56 | 1.76 |
| Ba–Br5 | 3.235 | 2 | 0.147 | 1.59 | 1.65 |
| Ba–Br2 | 3.238 | 2 | 0.143 | 1.59 | 1.65 |
| Ba–Br4 | 3.267 | 2 | 0.134 | 1.60 | 1.67 |
| Ba–Br1 | 3.283 | 2 | 0.130 | 1.61 | 1.67 |
| Ba–Br6 | 3.334 | 2 | 0.118 | 1.63 | 1.70 |
| Ba–Br6 | 3.336 | 2 | 0.118 | 1.63 | 1.70 |
| Ba–Br3 | 3.350 | 2 | 0.114 | 1.64 | 1.71 |
| Ba–Br1 | 3.363 | 2 | 0.110 | 1.65 | 1.72 |
| Ba–Br3 | 3.778 | 2 | 0.048 | 1.81 | 1.96 |
| Eu–Zn | 3.878 | 2 | 0.052 | 1.82 | 2.06 |
| Ba–Zn | 4.077 | 2 | 0.045 | 1.96 | 2.12 |
| Ba–Zn | 4.142 | 2 | 0.037 | 2.03 | 2.11 |

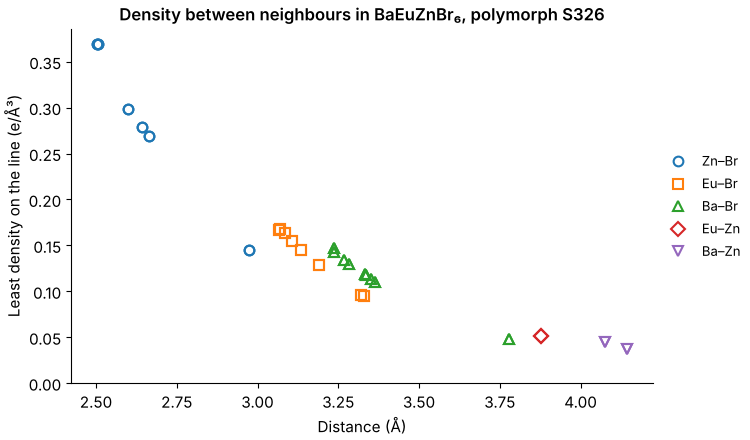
The least electron density on the straight line between each pair of neighbours, against their distance.

This is the density in e/Å³ along the densest contact of each pair of elements, against the share of the way from the first atom to the second.

| Share | Zn–Br, 2.51 Å | Eu–Br, 3.07 Å | Ba–Br, 3.24 Å | Eu–Zn, 3.88 Å | Ba–Zn, 4.08 Å |
| --- | --- | --- | --- | --- | --- |
| 0.15 | 23.4 | 14.9 | 12.1 | 5.84 | 4.1 |
| 0.20 | 7.74 | 4.83 | 3.28 | 2.29 | 1.6 |
| 0.25 | 2.65 | 2.34 | 1.64 | 0.889 | 0.761 |
| 0.30 | 1.07 | 1.12 | 0.925 | 0.332 | 0.326 |
| 0.35 | 0.557 | 0.528 | 0.495 | 0.133 | 0.138 |
| 0.40 | 0.397 | 0.268 | 0.267 | 0.0696 | 0.068 |
| 0.45 | 0.371 | 0.177 | 0.168 | 0.0529 | 0.0472 |
| 0.50 | 0.422 | 0.174 | 0.148 | 0.0529 | 0.0451 |
| 0.55 | 0.535 | 0.23 | 0.185 | 0.0606 | 0.0515 |
| 0.60 | 0.717 | 0.344 | 0.277 | 0.0751 | 0.0638 |
| 0.65 | 0.981 | 0.539 | 0.444 | 0.102 | 0.0857 |
| 0.70 | 1.36 | 0.849 | 0.726 | 0.157 | 0.13 |
| 0.75 | 2.1 | 1.31 | 1.16 | 0.313 | 0.251 |
| 0.80 | 5.06 | 2.28 | 1.95 | 0.888 | 0.688 |
| 0.85 | 20.7 | 7.71 | 5.95 | 3.83 | 2.98 |

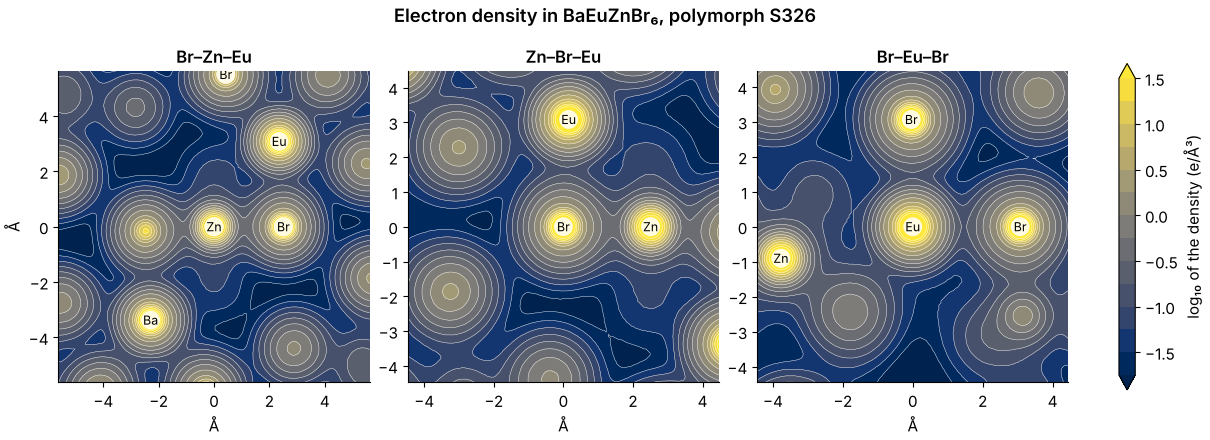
The density of all electrons in planes through Br–Zn–Eu, Zn–Br–Eu and Br–Eu–Br, with contours a quarter of a decade apart. Atoms within 0.35 Å of a plane are labelled.

The electron localisation function, ELF, is near 1 where electrons pair, 0.5 in a uniform gas, and near 0 between closed shells. It was found from the smooth valence orbitals, as the mean of the two spins', on a grid of 42×50×60 points, so it is only qualitative near a nucleus, and means nothing inside the cores. These are its values along the same lines.

| Share | Zn–Br | Eu–Br | Ba–Br | Eu–Zn | Ba–Zn |
| --- | --- | --- | --- | --- | --- |
| 0.25 | 0.11 | 0.77 | 0.90 | 0.68 | 0.86 |
| 0.30 | 0.17 | 0.69 | 0.87 | 0.42 | 0.67 |
| 0.35 | 0.17 | 0.48 | 0.74 | 0.10 | 0.23 |
| 0.40 | 0.16 | 0.18 | 0.39 | 0.03 | 0.04 |
| 0.45 | 0.31 | 0.08 | 0.13 | 0.03 | 0.02 |
| 0.50 | 0.57 | 0.16 | 0.12 | 0.04 | 0.03 |
| 0.55 | 0.76 | 0.49 | 0.35 | 0.05 | 0.04 |
| 0.60 | 0.84 | 0.77 | 0.69 | 0.07 | 0.07 |
| 0.65 | 0.86 | 0.86 | 0.84 | 0.10 | 0.09 |
| 0.70 | 0.86 | 0.89 | 0.88 | 0.11 | 0.11 |
| 0.75 | 0.82 | 0.89 | 0.89 | 0.14 | 0.12 |

| Pair | Mean ELF where the density is least |
| --- | --- |
| Zn–Br | 0.21 |
| Eu–Br | 0.08 |
| Ba–Br | 0.08 |
| Eu–Zn | 0.03 |
| Ba–Zn | 0.02 |

Its maxima above 0.6 that lie over 0.45 Å from every nucleus mark bonding pairs, lone pairs, or the closed outer shell of an anion or a cation. One this close to a heavy atom can lie inside its core. In a void with almost no density the function is unreliable. Those over 0.5 Å beyond the nearest atom's covalent radius aren't listed. This is the highest beside each site.

| Nearest site | ELF | Fractional position | Distance (Å) | Next nearest | Its distance (Å) |
| --- | --- | --- | --- | --- | --- |
| Ba | 0.91 | 0.357 0.320 0.250 | 0.85 | Br5 | 2.89 |
| Br2 | 0.91 | 0.571 0.780 0.200 | 0.85 | Zn | 2.87 |
| Br3 | 0.90 | 0.024 0.300 0.283 | 0.88 | Zn | 2.88 |
| Br4 | 0.90 | 0.262 0.060 0.500 | 0.80 | Zn | 2.99 |
| Br1 | 0.90 | 0.643 0.420 0.017 | 0.82 | Ba | 2.59 |
| Br5 | 0.90 | 0.905 0.940 0.467 | 0.85 | Eu | 2.50 |
| Br6 | 0.90 | 0.286 0.600 0.017 | 0.83 | Br3 | 3.14 |
| Eu | 0.80 | 0.024 0.920 0.200 | 0.66 | Br3 | 2.63 |

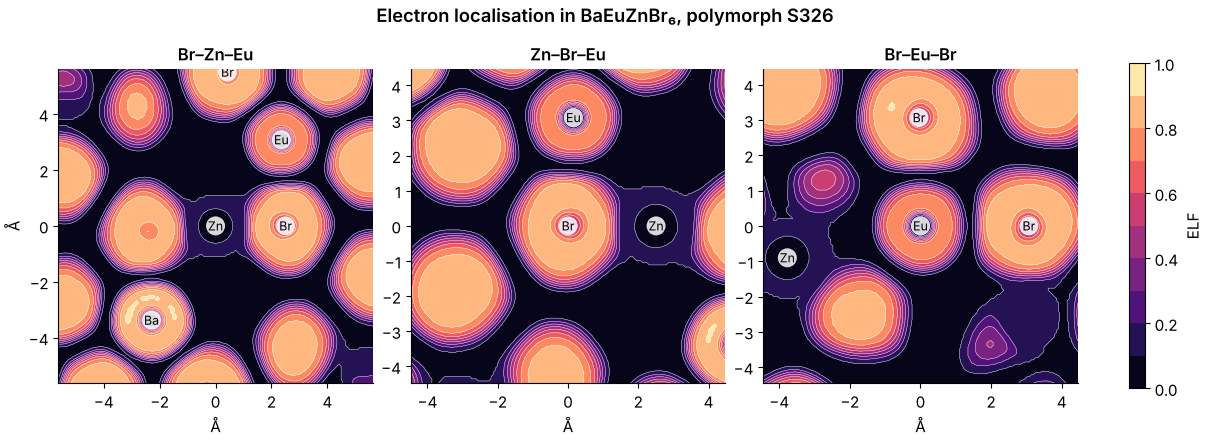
The electron localisation function of the valence electrons in planes through Br–Zn–Eu, Zn–Br–Eu and Br–Eu–Br. Atoms within 0.35 Å of a plane are labelled, and values inside their cores mean nothing. Any specks or ragged edges where the density is low are numerical noise.

VASP averages an electron's electrostatic energy in the smooth density over a small sphere round each nucleus. Between atoms of one element, a lower energy tends to bind the core electrons more tightly. It isn't a core level, which also feels exchange and correlation, and the true shape of the atom's own shells inside its sphere. So calculated core levels can split by more or less. These are VASP's values in eV, with the atoms in order of atomic number.

```
 average (electrostatic) potential at core
       1 -71.5025       2 -71.5025       3 -67.6584       4 -67.6319       5 -67.6491
       6 -67.5763       7 -67.5580       8 -67.5762       9 -67.5580      10 -67.2287
      11 -67.2287      12 -67.6491      13 -67.6319      14 -67.6584      15 -90.0902
      16 -90.0902      17 -92.0900      18 -92.0898
```

| Site | Energy at the core (eV) | Below the element's mean (eV) | Madelung potential of the Bader charges (V) | Of the nominal charges (V) |
| --- | --- | --- | --- | --- |
| Ba | -90.090 | 0.00 | -10.65 | -13.85 |
| Eu | -92.090 | 0.00 | -10.93 | -14.41 |
| Zn | -71.502 | 0.00 | -9.14 | -15.72 |
| Br1 | -67.658 | +0.11 | +5.95 | +8.75 |
| Br2 | -67.632 | +0.08 | +5.42 | +8.46 |
| Br3 | -67.649 | +0.10 | +5.44 | +8.46 |
| Br4 | -67.576 | +0.03 | +5.93 | +8.62 |
| Br5 | -67.558 | +0.01 | +5.96 | +8.70 |
| Br6 | -67.229 | -0.32 | +5.69 | +7.73 |

The Madelung potentials are Ewald sums over point charges at the other nuclei. A higher one binds electrons more tightly, but it leaves out the atom's own charge and the shapes of its neighbours, so it need not follow small shifts. Their energy, E = ½ Σ qV, is -3.73 eV per atom with the Bader charges and -7.70 with the nominal ones.

## Thermal conductivity of the lattice of polymorph S326

The phonons here are calculated in the learned interatomic potential that was used for the structure search.

Phonons carry heat in two ways. Each mode travels as a particle until it is scattered, which gives κ = Σ c·v·v·τ/V from its heat capacity c, group velocity v and lifetime τ. Where branches lie closer together than their widths, heat also passes between them like a wave. That second part, the coherence, comes from the terms of the Green–Kubo formula that join two different branches at one wave vector, each weighted by a Lorentzian of their difference in frequency with the sum of their widths. It is negligible in simple crystals, but its share grows with temperature, and it can dominate in large or soft cells. Both need the modes' widths, and so the cubic part of the energy.

### Polymorph S326

The structure (18 atoms in the primitive cell) is at rest in the potential, and its harmonic constants come from a supercell of 180 atoms.

#### How anharmonic it is

Six supercells were drawn at each temperature from the harmonic phonons' own distribution of displacements, with zero-point motion and without modes under 0.3 THz. The measure is the rms of the force that the harmonic constants miss, over the rms of the whole force. Perturbation theory is taken here to be rough where that passes 0.4.

| T (K) | All atoms | Zn | Br | Ba | Eu |
| --- | --- | --- | --- | --- | --- |
| 100 | 0.304 | 0.434 | 0.293 | 0.193 | 0.224 |
| 300 | 0.712 | 0.869 | 0.678 | 0.364 | 0.396 |
| 600 | 0.979 | 0.994 | 0.973 | 0.442 | 0.595 |

#### Third-order force constants

Each atom of the primitive cell was moved by ±0.03 Å along each axis, together with each atom within 6.58 Å of it, in a supercell of 108 atoms. That took 26,712 supercells. From the force F on a third atom, Φ = −[F(+,+) − F(+,−) − F(−,+) + F(−,−)]/(4h²), where h is the step. The constants were kept for the 16,098 ordered sets of three atoms, the first in the primitive cell, that all lie within that range of one another. They should not depend on the order of the three, and averaging over the orders changed them by 2.01%. They should also sum to zero over any one atom, since moving the whole crystal costs nothing. The cut-off breaks that rule slightly, and restoring it changed them by 1.41%.

#### Widths

A mode decays into two others, or merges with one, at a rate given by the golden rule, and its width is that rate over 2π. The sum runs over a mesh of 420 wave vectors, of which 128 are distinct, with tetrahedra for the conservation of energy. Natural isotopes add a width that doesn't depend on temperature. Widths here are full widths in THz, and a lifetime is τ = 1/(2π × width). These are the optical modes at Γ. The rule fails for a mode that is wider than its frequency, and overstates the isotopes' width in a flat branch. No separate long-range electric term is added to the phonons, so the splitting of longitudinal from transverse optical modes is missing at Γ and rough near it.

| Mode | THz | Width at 100 K | 300 K | 600 K | From isotopes | Lifetime at 300 K (ps) |
| --- | --- | --- | --- | --- | --- | --- |
| 4 | 0.76 | 0.1890 | 0.5977 | overdamped | 0.0001 | 0.266 |
| 5 | 1.05 | 0.9163 | overdamped | overdamped | 0.0003 | overdamped |
| 6 | 1.36 | 0.1170 | 0.3604 | 0.7227 | 0.0001 | 0.441 |
| 7 | 1.40 | 0.0435 | 0.1403 | 0.2827 | 0.0001 | 1.13 |
| 8 | 1.57 | 0.0609 | 0.1902 | 0.3819 | 0.0001 | 0.836 |
| 9 | 1.59 | 0.2675 | 0.8096 | overdamped | 0.0002 | 0.197 |
| 10 | 1.60 | 0.0755 | 0.2345 | 0.4706 | 0.0001 | 0.678 |
| 11 | 1.70 | 0.0691 | 0.2135 | 0.4283 | 0.0003 | 0.745 |
| 12 | 1.83 | 0.0733 | 0.2274 | 0.4565 | 0.0001 | 0.699 |
| 13 | 1.88 | 0.1253 | 0.3899 | 0.7827 | 0.0003 | 0.408 |
| 14 | 2.00 | 0.0970 | 0.3038 | 0.6102 | 0.0003 | 0.523 |
| 15 | 2.09 | 0.0926 | 0.2905 | 0.5838 | 0.0006 | 0.547 |
| 16 | 2.10 | 0.0787 | 0.2493 | 0.5014 | 0.0005 | 0.637 |
| 17 | 2.13 | 0.0723 | 0.2298 | 0.4624 | 0.0001 | 0.692 |
| 18 | 2.23 | 0.0867 | 0.2794 | 0.5629 | 0.0004 | 0.569 |
| 19 | 2.35 | 0.0928 | 0.2925 | 0.5879 | 0.0004 | 0.543 |
| 20 | 2.42 | 0.0488 | 0.1542 | 0.3102 | 0.0008 | 1.03 |
| 21 | 2.44 | 0.1254 | 0.3837 | 0.7691 | 0.0007 | 0.414 |
| 22 | 2.48 | 0.2004 | 0.6086 | 1.2188 | 0.0011 | 0.261 |
| 23 | 2.57 | 0.0600 | 0.1906 | 0.3835 | 0.0008 | 0.831 |
| 24 | 2.60 | 0.0645 | 0.1966 | 0.3939 | 0.0004 | 0.808 |
| 25 | 2.61 | 0.1664 | 0.5319 | 1.0706 | 0.0007 | 0.299 |
| 26 | 2.74 | 0.0928 | 0.2825 | 0.5660 | 0.0009 | 0.562 |
| 27 | 2.82 | 0.1270 | 0.3857 | 0.7725 | 0.0009 | 0.412 |
| 28 | 2.91 | 0.1215 | 0.3640 | 0.7280 | 0.0004 | 0.437 |
| 29 | 3.01 | 0.1443 | 0.4353 | 0.8711 | 0.0006 | 0.365 |
| 30 | 3.05 | 0.1022 | 0.3127 | 0.6266 | 0.0014 | 0.507 |
| 31 | 3.11 | 0.0935 | 0.2826 | 0.5657 | 0.0016 | 0.560 |
| 32 | 3.17 | 0.4455 | 1.3697 | 2.7461 | 0.0012 | 0.116 |
| 33 | 3.36 | 0.1609 | 0.4873 | 0.9756 | 0.0011 | 0.326 |
| 34 | 3.39 | 0.1011 | 0.3035 | 0.6071 | 0.0009 | 0.523 |
| 35 | 3.45 | 0.2747 | 0.8392 | 1.6816 | 0.0016 | 0.189 |
| 36 | 3.45 | 0.3819 | 1.1584 | 2.3196 | 0.0013 | 0.137 |
| 37 | 3.61 | 0.1093 | 0.3212 | 0.6411 | 0.0015 | 0.493 |
| 38 | 3.67 | 0.1344 | 0.3993 | 0.7979 | 0.0013 | 0.397 |
| 39 | 3.75 | 0.1192 | 0.3554 | 0.7106 | 0.0017 | 0.446 |
| 40 | 3.84 | 0.3602 | 1.0728 | 2.1444 | 0.0017 | 0.148 |
| 41 | 3.84 | 0.1439 | 0.4269 | 0.8529 | 0.0014 | 0.372 |
| 42 | 3.90 | 0.4929 | 1.4601 | 2.9169 | 0.0040 | 0.109 |
| 43 | 3.94 | 0.1370 | 0.4024 | 0.8033 | 0.0030 | 0.393 |
| 44 | 3.98 | 0.2071 | 0.6123 | 1.2230 | 0.0019 | 0.259 |
| 45 | 4.07 | 0.0903 | 0.2614 | 0.5210 | 0.0009 | 0.607 |
| 46 | 4.15 | 0.8754 | 2.5673 | overdamped | 0.0012 | 0.0620 |
| 47 | 4.24 | 0.1593 | 0.4621 | 0.9212 | 0.0017 | 0.343 |
| 48 | 4.34 | 0.1961 | 0.5617 | 1.1185 | 0.0031 | 0.282 |
| 49 | 4.41 | 0.2433 | 0.6904 | 1.3733 | 0.0049 | 0.229 |
| 50 | 4.48 | 0.2046 | 0.5930 | 1.1821 | 0.0009 | 0.268 |
| 51 | 4.80 | 0.2031 | 0.5757 | 1.1449 | 0.0061 | 0.274 |
| 52 | 4.84 | 0.2405 | 0.6828 | 1.3581 | 0.0126 | 0.229 |
| 53 | 6.14 | 0.0707 | 0.1877 | 0.3707 | 0.0000 | 0.848 |
| 54 | 6.21 | 0.0748 | 0.1973 | 0.3893 | 0.0927 | 0.549 |

Over the whole mesh at 300 K, with the branches numbered by frequency and the means weighted by heat capacity:

| Branch | Mean THz | Heat capacity (kJ/(m³ K)) | Mean speed (km/s) | Mean width (THz) | Particle conductivity (mW/(m K)) |
| --- | --- | --- | --- | --- | --- |
| 1 | 0.48 | 25.4 | 0.875 | overdamped | 10.6 |
| 2 | 0.68 | 25.7 | 0.720 | 0.4231 | 17.1 |
| 3 | 0.88 | 25.6 | 0.613 | 0.4022 | 9.2 |
| 4 | 1.00 | 25.7 | 0.545 | 0.5320 | 1.7 |
| 5 | 1.11 | 25.7 | 0.420 | 0.5342 | 1.2 |
| 6 | 1.21 | 25.7 | 0.434 | 0.3693 | 1.3 |
| 7 | 1.33 | 25.7 | 0.521 | 0.2685 | 2.2 |
| 8 | 1.43 | 25.6 | 0.394 | 0.3001 | 1.1 |
| 9 | 1.53 | 25.6 | 0.388 | 0.2930 | 1.1 |
| 10 | 1.61 | 25.6 | 0.357 | 0.3272 | 0.8 |
| 11 | 1.68 | 25.6 | 0.414 | 0.2917 | 1.1 |
| 12 | 1.76 | 25.6 | 0.429 | 0.3438 | 0.9 |
| 13 | 1.86 | 25.6 | 0.416 | 0.2513 | 1.2 |
| 14 | 1.92 | 25.6 | 0.383 | 0.2772 | 1.0 |
| 15 | 2.02 | 25.5 | 0.318 | 0.3182 | 0.6 |
| 16 | 2.09 | 25.5 | 0.319 | 0.2851 | 0.6 |
| 17 | 2.17 | 25.5 | 0.308 | 0.3168 | 0.5 |
| 18 | 2.25 | 25.5 | 0.322 | 0.3441 | 0.6 |
| 19 | 2.32 | 25.5 | 0.306 | 0.3518 | 0.4 |
| 20 | 2.39 | 25.4 | 0.309 | 0.3207 | 0.5 |
| 21 | 2.46 | 25.4 | 0.247 | 0.3503 | 0.3 |
| 22 | 2.53 | 25.4 | 0.270 | 0.3650 | 0.4 |
| 23 | 2.59 | 25.4 | 0.318 | 0.3677 | 0.4 |
| 24 | 2.66 | 25.4 | 0.341 | 0.3518 | 0.5 |
| 25 | 2.73 | 25.3 | 0.322 | 0.3420 | 0.5 |
| 26 | 2.80 | 25.3 | 0.323 | 0.3532 | 0.5 |
| 27 | 2.87 | 25.3 | 0.298 | 0.3972 | 0.4 |
| 28 | 2.95 | 25.3 | 0.303 | 0.3875 | 0.4 |
| 29 | 3.03 | 25.3 | 0.266 | 0.3734 | 0.3 |
| 30 | 3.11 | 25.2 | 0.245 | 0.3896 | 0.3 |
| 31 | 3.18 | 25.2 | 0.278 | 0.4226 | 0.3 |
| 32 | 3.24 | 25.2 | 0.239 | 0.5645 | 0.2 |
| 33 | 3.33 | 25.2 | 0.275 | 0.5415 | 0.3 |
| 34 | 3.40 | 25.1 | 0.287 | 0.5470 | 0.3 |
| 35 | 3.46 | 25.1 | 0.260 | 0.6207 | 0.2 |
| 36 | 3.52 | 25.1 | 0.272 | 0.5960 | 0.2 |
| 37 | 3.60 | 25.1 | 0.256 | 0.9440 | 0.2 |
| 38 | 3.66 | 25.0 | 0.248 | 0.6442 | 0.2 |
| 39 | 3.74 | 25.0 | 0.282 | 0.6618 | 0.3 |
| 40 | 3.81 | 25.0 | 0.205 | 0.6070 | 0.1 |
| 41 | 3.86 | 24.9 | 0.228 | 0.7572 | 0.1 |
| 42 | 3.92 | 24.9 | 0.184 | 0.8379 | 0.1 |
| 43 | 3.97 | 24.9 | 0.186 | 0.6596 | 0.1 |
| 44 | 4.03 | 24.9 | 0.292 | 1.0436 | 0.2 |
| 45 | 4.16 | 24.8 | 0.396 | 0.6589 | 0.4 |
| 46 | 4.24 | 24.8 | 0.301 | 0.6777 | 0.2 |
| 47 | 4.34 | 24.7 | 0.271 | 0.6880 | 0.2 |
| 48 | 4.40 | 24.7 | 0.277 | 0.9330 | 0.2 |
| 49 | 4.58 | 24.6 | 0.507 | 0.6845 | 0.6 |
| 50 | 4.67 | 24.6 | 0.517 | 0.5711 | 0.8 |
| 51 | 4.83 | 24.5 | 0.164 | 0.7185 | 0.1 |
| 52 | 4.87 | 24.5 | 0.212 | 0.6798 | 0.1 |
| 53 | 6.23 | 23.7 | 0.330 | 0.2819 | 0.6 |
| 54 | 6.28 | 23.7 | 0.348 | 0.2840 | 0.6 |

The heat capacity comes to 1.36 MJ/(m³ K), and the last column to 0.0643 W/(m K). The mean mode moves at 0.34 km/s. Weighted by the particle conductivity, the median speed is 1.36 km/s, the median lifetime 1.2 ps and the median mean free path 1.6 nm.

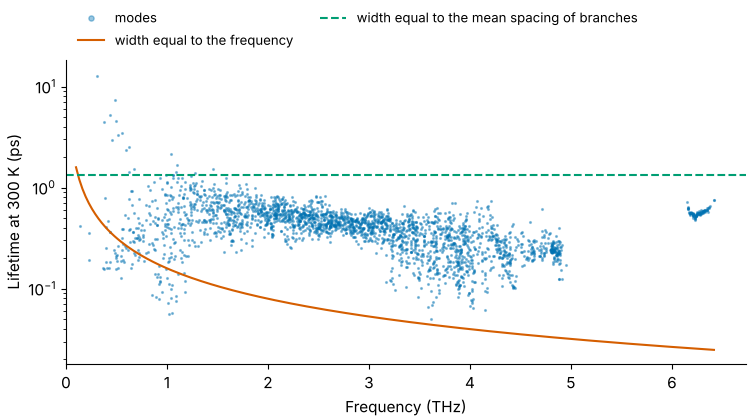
The lifetimes at 300 K of 2,500 modes of S326, picked at random from the mesh's distinct wave vectors. Modes below the dashed line overlap their neighbours, as do some above it where branches crowd. Below the solid line a mode would hardly oscillate, and 64 of those drawn lie there.

#### The conductivity

Conductivities are in W/(m K). x, y and z are the Cartesian axes in which the conventional cell's unit vectors are a = (−1.000, 0.000, 0.000), b = (0.000, 1.000, 0.000), c = (0.562, 0.000, −0.827).

| T (K) | xx | yy | zz | yz | xz | xy | Mean as particles | Mean between branches | Mean in total | Width ÷ frequency, capped at 100%, mean by heat capacity |
| --- | --- | --- | --- | --- | --- | --- | --- | --- | --- | --- |
| 50 | 0.666 | 0.355 | 0.470 | 0.000 | −0.068 | 0.000 | 0.387 | 0.110 | 0.497 | 3.9% |
| 100 | 0.452 | 0.333 | 0.359 | 0.000 | −0.016 | 0.000 | 0.191 | 0.191 | 0.381 | 7.3% |
| 150 | 0.391 | 0.324 | 0.328 | 0.000 | −0.004 | 0.000 | 0.128 | 0.220 | 0.347 | 10.6% |
| 200 | 0.359 | 0.317 | 0.311 | 0.000 | 0.001 | 0.000 | 0.096 | 0.233 | 0.329 | 13.8% |
| 300 | 0.323 | 0.306 | 0.292 | 0.000 | 0.003 | 0.000 | 0.064 | 0.243 | 0.307 | 19.7% |
| 400 | 0.301 | 0.298 | 0.280 | 0.000 | 0.003 | 0.000 | 0.048 | 0.245 | 0.293 | 25.4% |
| 500 | 0.285 | 0.290 | 0.271 | 0.000 | 0.002 | 0.000 | 0.039 | 0.243 | 0.282 | 30.7% |
| 600 | 0.271 | 0.283 | 0.263 | 0.000 | 0.001 | 0.000 | 0.032 | 0.240 | 0.272 | 35.9% |
| 750 | 0.254 | 0.272 | 0.252 | 0.000 | 0.000 | 0.000 | 0.026 | 0.233 | 0.259 | 43.3% |
| 900 | 0.240 | 0.261 | 0.242 | 0.000 | −0.002 | 0.000 | 0.022 | 0.226 | 0.247 | 50.3% |

At 300 K the principal values are 0.292, 0.306 and 0.324, and the terms between branches give 79% of the mean. From 300 to 600 K the mean goes as T to the power −0.17, where particles with a classical heat capacity would give −1. The value at 50 K hangs on few modes, and is the least sure.

With the heat capacity C, the mean conductivity gives the diffusivity κ/C, which sets how fast a change of temperature spreads, and the effusivity √(κC), which sets how much heat a surface takes up.

| T (K) | κ (W/(m K)) | C (MJ/(m³ K)) | Diffusivity (mm²/s) | Effusivity (W √s/(m² K)) |
| --- | --- | --- | --- | --- |
| 100 | 0.381 | 1.16 | 0.329 | 660 |
| 300 | 0.307 | 1.36 | 0.226 | 650 |
| 600 | 0.272 | 1.38 | 0.197 | 610 |

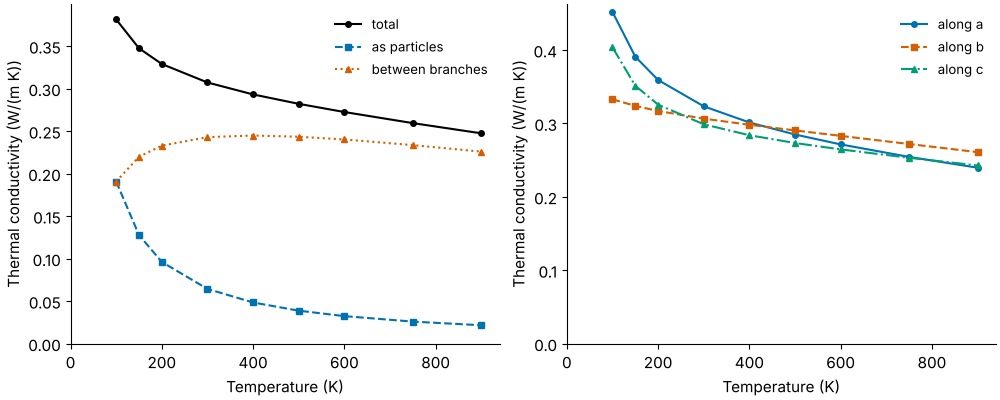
The lattice's thermal conductivity of S326, from the first run (on a mesh, with Lorentzian lines), as the mean over directions with its two parts (left), and in total along the conventional cell's axes (right).

#### Which phonons carry it

| Frequency (THz) | Particle conductivity at 300 K (mW/(m K)) |
| --- | --- |
| 0.00 to 0.32 | 8.5 |
| 0.32 to 0.64 | 24.3 |
| 0.64 to 0.96 | 4.3 |
| 0.96 to 1.28 | 4.6 |
| 1.28 to 1.60 | 4.3 |
| 1.60 to 1.93 | 4.1 |
| 1.93 to 2.25 | 2.5 |
| 2.25 to 2.57 | 1.9 |
| 2.57 to 2.89 | 2.1 |
| 2.89 to 3.21 | 1.4 |
| 3.21 to 3.53 | 1.1 |
| 3.53 to 3.85 | 0.9 |
| 3.85 to 4.17 | 0.8 |
| 4.17 to 4.49 | 0.8 |
| 4.49 to 4.81 | 1.4 |
| 4.81 to 5.13 | 0.2 |
| 5.13 to 5.45 | 0.0 |
| 5.45 to 5.78 | 0.0 |
| 5.78 to 6.10 | 0.0 |
| 6.10 to 6.42 | 1.2 |

| Mean free path up to (nm) | Share of the particle conductivity |
| --- | --- |
| 0.060 | 1.2% |
| 0.12 | 6.0% |
| 0.24 | 21.9% |
| 0.48 | 36.9% |
| 0.96 | 46.0% |
| 1.9 | 52.0% |
| 3.9 | 59.3% |
| 7.7 | 66.2% |
| 15 | 76.3% |
| 31 | 88.6% |

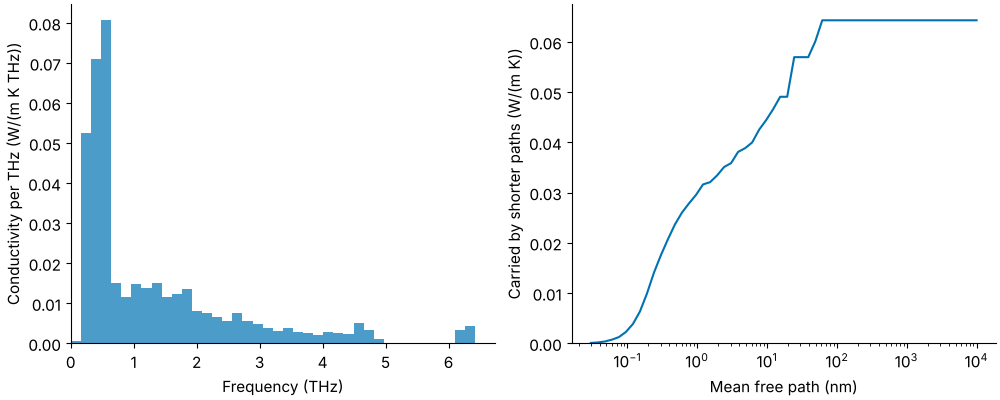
Which phonons of S326 carry the particle part of the conductivity at 300 K, by frequency (left) and accumulated over mean free path (right). Half of it comes from under 0.6 THz, and half from paths shorter than 1.6 nm.

Walls a distance L apart add a rate of about v/L to each mode. This is the mean conductivity with them, taking the terms between branches as unchanged, beside that of an isotopically pure crystal.

| T (K) | Large crystal | L = 10 nm | L = 30 nm | L = 100 nm | L = 1,000 nm | No isotopes |
| --- | --- | --- | --- | --- | --- | --- |
| 100 | 0.381 | 0.294 | 0.320 | 0.346 | 0.375 | 0.383 |
| 300 | 0.307 | 0.288 | 0.296 | 0.302 | 0.307 | 0.308 |
| 600 | 0.272 | 0.265 | 0.269 | 0.271 | 0.272 | 0.273 |

#### Convergence

At 300 K, as means over directions in W/(m K):

| Run | Wave vectors | Range of the constants (Å) | As particles | Between branches | Total |
| --- | --- | --- | --- | --- | --- |
| Main | 420 | 6.58 | 0.064 | 0.243 | 0.307 |
| Coarser mesh | 140 | 6.58 | 0.058 | 0.242 | 0.299 |
| Coarser mesh and shorter range | 140 | 5.38 | 0.061 | 0.241 | 0.302 |

The potential was tested against r²SCAN+rVV10 (with 1 of the cell's spins up and 1 down, and U = 5.30 eV on Eu, from the calculation of U) in a cell of 18 atoms of S326, at rest and with every atom moved at random by about 0.06 Å along each axis, one way and then the opposite way. The part of the forces that changes sign is harmonic, and the part that keeps its sign is anharmonic.

| Part | DFT's rms force (eV/Å) | The potential's over DFT's, by least squares | Rms miss |
| --- | --- | --- | --- |
| Harmonic | 0.2632 | 0.98 | 3% |
| Anharmonic | 0.0443 | 1.01 | 4% |

The runs' differences give an error bar on the mean at 300 K. Where the finer mesh gives more, what a mesh misses is taken to go as its spacing. The particle part goes as the harmonic constants to the power 3.5, over the square of the cubic ones, and the coherence roughly as the root of the harmonic ones. Scaling each set to match DFT's forces gives the last two rows.

| Source | Arithmetic | Change (W/(m K)) |
| --- | --- | --- |
| Mesh, carried on to an endless one | (0.307 − 0.299)/(∛(420/140) − 1) | 0.018 |
| Range of the constants | 0.302 − 0.299 | 0.003 |
| The potential against DFT, in the particle part | 0.064 × (1.01²/0.98^3.5 − 1) | 0.006 |
| The potential against DFT, in the coherence | 0.243 × (1/√0.98 − 1) | 0.002 |

The root of the sum of their squares is 0.019 W/(m K).

A finite mesh misses the longest sound waves, and relaxation times treat collisions that keep the crystal momentum as if they resisted the flow. Both tend to make the value too low, and leaving out four-phonon scattering and defects makes it too high.

### The polymorph's values

At 300 K the mean is 0.307 ± 0.019 W/(m K). That bar is the mean's alone, and covers the mesh and the range of the third-order constants, and the potential's difference from DFT. It doesn't cover the harmonic supercell's size, four-phonon scattering, the shift of frequencies with temperature or defects, which may matter more.

At 300 K S326 conducts 0.323, 0.306 and 0.299 W/(m K) along its conventional axes a, b and c. Half of its particle part comes from mean free paths under 1.6 nm, and grains of 30 nm would bring the mean down to 0.296 W/(m K).

A screw axis or glide plane pairs bands on the zone's faces. Where the mesh has points there, their heat can be counted as coherence, so that share may be too high and the particle part too low. The total is hardly affected, but the figures for grains and free paths rest on the particle part. In S326 the modes' widths at 300 K average 20% of their frequencies, counting none as over 100%, and modes wider than their frequency hold 2.3% of the heat capacity. The theory takes the widths to be small, so the value is far rougher than its bar. With the force constants interpolated between the supercell's own wave vectors, S326 has imaginary modes down to 0.17i THz, which are left out of any sum that meets them. At q = (1/9, 2/9, −1/6) in the conventional cell's reciprocal axes, interpolation gives 0.17i THz, and a supercell that holds that wave vector gives 0.34 THz. So that mode is an artefact of the interpolation. The potential has no spins, so magnetic order, its heat capacity and its coupling to the lattice are left out. In S326 71% of the rms force at 300 K isn't harmonic, so its values at that temperature and above are rough. For Zn in S326 43% of the rms force isn't harmonic at 100 K, so that element's motion is rough from there. No separate long-range electric term is added to the phonons, so the splitting of longitudinal from transverse optical modes is missing at Γ and rough near it. The values are for a perfect crystal, and assume that the phase survives at each temperature.

The terms between branches here have Lorentzian lines, which overstate the pairs of modes that lie far apart in frequency. A rough test took the modes as damped oscillators instead, with 16 wave vectors, a small supercell and the widths found before. At 300 K it lowers the mean conductivity of S326 by 10%, or 12% in the worst direction. So the values with Lorentzians are probably too high by about that much, which their bars don't cover.

Further known sources of error: the Lorentzian lines, which overstate the terms between branches; the mesh of k-points or wave vectors.

## Inelastic neutron scattering of polymorph S326

The phonons here are calculated in the learned interatomic potential that was used for the structure search.

A neutron that creates a phonon loses that phonon's energy, so the scattering at each momentum transfer Q maps the spectrum. For one mode of angular frequency ω and eigenvector e, the strength is |Σ b·exp(−Q·U·Q/2)·(Q·e)/√m|²·(n + 1)·ħ/(2ω). Σ runs over the primitive cell's N atoms, b is the natural element's coherent scattering length in pymatgen's table, U the atom's mean square displacement, m its mass and n the mode's occupation. The dynamical matrix is taken at Q with the atoms' positions in its phases, so e already holds the phase factor through which the atoms interfere. S(Q, E) is the sum of the strengths in an energy bin, averaged over the directions of Q, and divided by N and by the bin's width. Modes under 0.1 THz are left out.

### Polymorph S326

The phonons are the learned potential's, from a supercell of 180 atoms. In each of 40 shells of Q, 0.25 1/Å thick, 100 vectors were drawn at random. The table gives S(Q, E) in thousandths of fm² per meV and atom, averaged over ranges of Q in 1/Å. Empty rows are skipped. Below the optical modes the scattering comes from few of the vectors, and is the least sure. Warming fills the low modes, but its thermal factor also weakens every one-phonon line, so the warm spectrum can lie under the cold one at high energies.

| Energy (meV) | 20 K, Q 0 to 2 | 20 K, Q 2 to 4 | 20 K, Q 4 to 6 | 20 K, Q 6 to 8 | 20 K, Q 8 to 10 | 300 K, Q 2 to 10 |
| --- | --- | --- | --- | --- | --- | --- |
| 0.0 to 0.7 | 1.9 | 26.7 | 26.6 | 11.1 | 102.9 | 184.6 |
| 0.7 to 1.4 | 4.6 | 84.0 | 88.6 | 144.4 | 251.6 | 588.0 |
| 1.4 to 2.1 | 9.1 | 111.1 | 266.2 | 524.0 | 732.1 | 1190.8 |
| 2.1 to 2.8 | 8.4 | 103.4 | 233.8 | 433.4 | 612.6 | 901.7 |
| 2.8 to 3.4 | 8.3 | 81.8 | 208.0 | 370.3 | 513.6 | 686.6 |
| 3.4 to 4.1 | 7.2 | 84.7 | 187.3 | 381.2 | 497.9 | 618.8 |
| 4.1 to 4.8 | 8.9 | 93.0 | 238.9 | 381.0 | 630.9 | 645.1 |
| 4.8 to 5.5 | 6.7 | 71.6 | 210.2 | 342.7 | 514.9 | 505.1 |
| 5.5 to 6.2 | 7.1 | 70.5 | 189.2 | 321.1 | 510.4 | 438.2 |
| 6.2 to 6.9 | 7.3 | 78.6 | 200.6 | 355.9 | 521.7 | 441.4 |
| 6.9 to 7.6 | 6.6 | 64.3 | 157.5 | 285.1 | 407.5 | 324.4 |
| 7.6 to 8.3 | 7.0 | 65.3 | 170.0 | 279.2 | 438.2 | 311.2 |
| 8.3 to 9.0 | 6.9 | 63.0 | 149.9 | 266.8 | 425.0 | 272.0 |
| 9.0 to 9.7 | 7.2 | 59.9 | 162.5 | 277.5 | 424.7 | 265.9 |
| 9.7 to 10.3 | 8.5 | 63.2 | 155.2 | 285.4 | 427.8 | 256.8 |
| 10.3 to 11.0 | 7.8 | 59.7 | 157.4 | 284.3 | 423.4 | 248.2 |
| 11.0 to 11.7 | 6.6 | 49.2 | 127.7 | 236.5 | 341.3 | 190.3 |
| 11.7 to 12.4 | 6.8 | 45.8 | 118.4 | 205.5 | 307.0 | 163.4 |
| 12.4 to 13.1 | 7.4 | 48.9 | 121.2 | 217.3 | 343.0 | 167.4 |
| 13.1 to 13.8 | 6.4 | 44.0 | 112.5 | 203.3 | 302.9 | 148.4 |
| 13.8 to 14.5 | 7.1 | 46.7 | 127.0 | 214.2 | 337.9 | 155.2 |
| 14.5 to 15.2 | 7.0 | 43.0 | 114.7 | 207.9 | 303.4 | 140.4 |
| 15.2 to 15.9 | 6.9 | 39.7 | 101.8 | 205.9 | 270.1 | 127.8 |
| 15.9 to 16.5 | 9.0 | 48.1 | 128.0 | 236.9 | 352.0 | 152.4 |
| 16.5 to 17.2 | 4.7 | 26.4 | 66.3 | 119.0 | 173.3 | 75.7 |
| 17.2 to 17.9 | 5.2 | 25.7 | 69.3 | 123.4 | 194.0 | 79.4 |
| 17.9 to 18.6 | 5.5 | 23.7 | 63.7 | 116.5 | 182.8 | 71.3 |
| 18.6 to 19.3 | 2.9 | 14.6 | 36.0 | 68.8 | 96.6 | 38.4 |
| 19.3 to 20.0 | 3.6 | 18.9 | 52.4 | 93.4 | 140.1 | 52.1 |
| 20.0 to 20.7 | 3.3 | 17.9 | 42.1 | 80.1 | 117.8 | 44.1 |
| 20.7 to 21.4 | 0.0 | 0.1 | 0.1 | 1.3 | 0.3 | 0.2 |
| 24.8 to 25.5 | 0.5 | 1.3 | 4.7 | 11.2 | 12.0 | 3.9 |
| 25.5 to 26.2 | 3.5 | 13.8 | 39.3 | 78.1 | 112.1 | 31.3 |
| 26.2 to 26.9 | 0.5 | 2.7 | 5.2 | 12.2 | 15.1 | 4.6 |

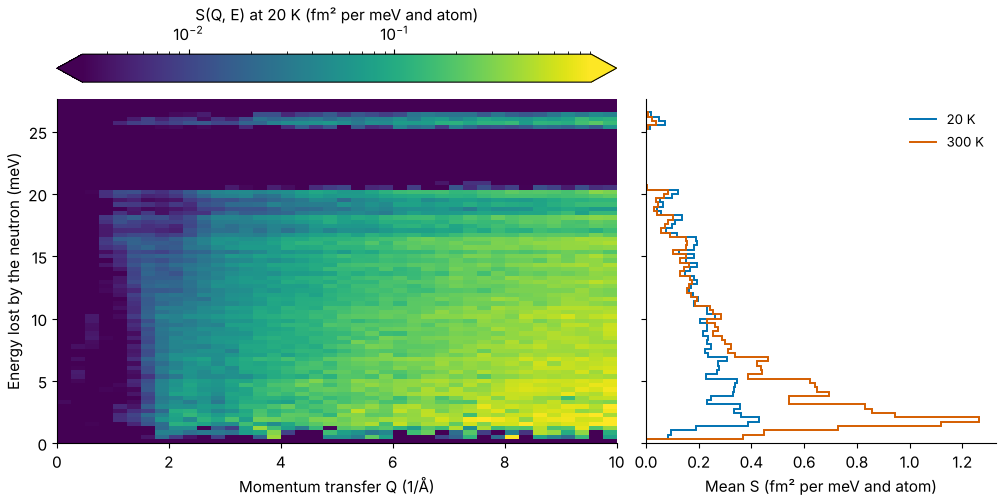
The coherent one-phonon scattering by a powder of S326 at 20 K (left, on a logarithmic scale), and its mean over Q from 2 to 10 1/Å at two temperatures (right). The speckle comes from sampling 100 vectors in each shell of Q.

These are the peaks of the mean spectrum at 20 K. A peak is a bin, 0.34 meV wide, that stands over three combined standard errors above the dip between it and any higher one. The search starts after the first bin that lies wholly above 0.1 THz, and at most the ten highest are listed.

| Energy (meV) | THz | S (fm² per meV and atom) | Standard error of S over ten batches of directions |
| --- | --- | --- | --- |
| 1.9 | 0.46 | 0.4305 | ±0.0197 |
| 5.0 | 1.21 | 0.3433 | ±0.0080 |
| 6.7 | 1.63 | 0.3070 | ±0.0071 |
| 10.2 | 2.46 | 0.2608 | ±0.0031 |
| 12.9 | 3.13 | 0.1930 | ±0.0045 |
| 14.3 | 3.46 | 0.1950 | ±0.0042 |
| 15.0 | 3.63 | 0.1811 | ±0.0040 |
| 16.0 | 3.88 | 0.1946 | ±0.0030 |
| 18.1 | 4.38 | 0.1359 | ±0.0017 |
| 20.2 | 4.88 | 0.1233 | ±0.0020 |

### Limits

As a test, six supercells were drawn from the harmonic phonons' own distribution of displacements, with zero-point motion. This is the rms force that the harmonic constants miss in them, as a share of the whole, at the first of 100, 300 and 600 K where it passes 40%. A large share need not shift an element's mean frequency much.

| T (K) | All atoms of S326 | Zn | Br | Ba | Eu |
| --- | --- | --- | --- | --- | --- |
| 100 | 30% | 43% | 29% | 19% | 22% |
| 300 | 71% | 87% | 68% | 36% | 40% |

The bars cover the sampling alone. Incoherent scattering, absorption, scattering by several phonons and the modes' widths are left out, as is which Q and E an instrument can reach. With the force constants interpolated between the supercell's own wave vectors, S326 has imaginary modes down to 0.17i THz, which are left out of any sum that meets them. At q = (1/9, 2/9, −1/6) in the conventional cell's reciprocal axes, interpolation gives 0.17i THz, and a supercell that holds that wave vector gives 0.34 THz. So that mode is an artefact of the interpolation. In S326 71% of the rms force at 300 K isn't harmonic, so its values at that temperature and above are rough. For Zn in S326 43% of the rms force isn't harmonic at 100 K, so that element's motion is rough from there. No separate long-range electric term is added to the phonons, so the splitting of longitudinal from transverse optical modes is missing at Γ and rough near it. Neutrons are strongly absorbed by natural Eu, and that absorption is left out. The potential has no spins, and magnetic scattering is left out. The scattering length of Eu is complex and depends on energy, and one real number is used for it.

## Powder patterns and thermal motion of polymorph S326

DFT here is VASP in r²SCAN+rVV10.

The phonons here are calculated in the learned interatomic potential that was used for the structure search.

A powder pattern is how a laboratory would recognise the phase. The lines' places follow from the cell by Bragg's law, λ = 2d sin θ, and their strengths from the structure factor F = Σ f·exp(−2π² g·U·g)·exp(2πi g·r), summed over the atoms. Here g is the reciprocal vector of length 1/d, r an atom's place, U its tensor of mean square displacements, and f its scattering strength. For X-rays f starts at the atomic number and falls with sin θ/λ, and for neutrons it's a fixed length, which doesn't grow with the atomic number. Both come from standard tables for neutral, natural atoms. The wavelength is set to λ = 1.5406 Å (copper Kα₁) throughout.

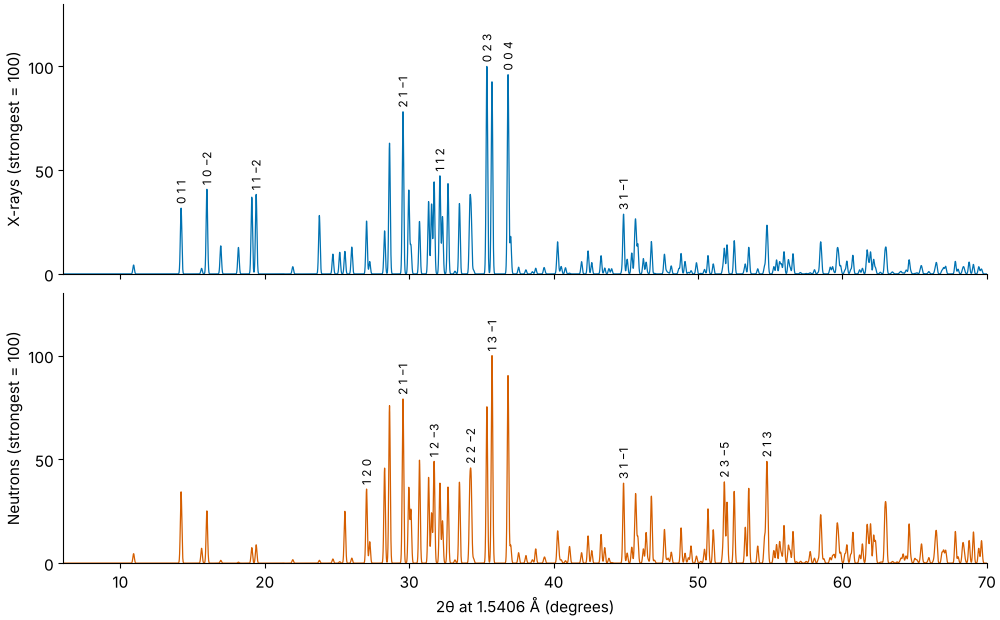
The calculated powder pattern of S326, for X-rays (top) and neutrons (bottom). Lines are given a full width of 0.12°, and some strong peaks are labelled, in the conventional cell of S326, by the reflection that adds the most at their top.

### Polymorph S326

DFT's static cell, in Pc, has a = 6.844, b = 8.095 and c = 11.777 Å, with α = 90.0°, β = 124.1° and γ = 90.0°. No thermal expansion could be calculated for it, so that cell is used, and a warm sample's lines would shift.

#### Thermal motion

An atom of mass m has U = Σ E·e·e*/(m·ω²), averaged over the mesh's wave vectors and summed over the branches, where E is a mode's energy with its zero-point part and e the atom's part of its eigenvector. These come from the learned potential's harmonic phonons, on a mesh of 12×10×8. A finite mesh misses a little of the longest waves' motion. At 300 K the distinct sites have the following, in Å², with B = 8π²U for the mean.

| Element and Wyckoff letter | x | y | z | Least U | Middle | Greatest | Mean U | B |
| --- | --- | --- | --- | --- | --- | --- | --- | --- |
| Zn a | 0.9849 | 0.2372 | 0.0069 | 0.0155 | 0.0254 | 0.0944 | 0.0451 | 3.56 |
| Br a | 0.3598 | 0.4011 | 0.0575 | 0.0149 | 0.0194 | 0.0237 | 0.0194 | 1.53 |
| Br a | 0.1012 | 0.7272 | 0.7485 | 0.0156 | 0.0190 | 0.0370 | 0.0239 | 1.88 |
| Br a | 0.8138 | 0.7674 | 0.2549 | 0.0171 | 0.0198 | 0.0363 | 0.0244 | 1.92 |
| Br a | 0.2006 | 0.9562 | 0.0521 | 0.0180 | 0.0219 | 0.0320 | 0.0239 | 1.89 |
| Br a | 0.6123 | 0.9347 | 0.4564 | 0.0162 | 0.0178 | 0.0268 | 0.0203 | 1.60 |
| Br a | 0.7696 | 0.4281 | 0.4486 | 0.0150 | 0.0262 | 0.0418 | 0.0277 | 2.18 |
| Ba a | 0.2757 | 0.3552 | 0.7492 | 0.0154 | 0.0224 | 0.0310 | 0.0229 | 1.81 |
| Eu a | 0.6939 | 0.8659 | 0.7582 | 0.0188 | 0.0198 | 0.0254 | 0.0214 | 1.69 |

| T (K) | Mean U of Zn | Mean U of Br | Mean U of Ba | Mean U of Eu |
| --- | --- | --- | --- | --- |
| 0 | 0.0037 | 0.0027 | 0.0020 | 0.0019 |
| 100 | 0.0156 | 0.0082 | 0.0079 | 0.0074 |
| 200 | 0.0302 | 0.0156 | 0.0154 | 0.0143 |
| 300 | 0.0451 | 0.0232 | 0.0229 | 0.0214 |
| 400 | 0.0600 | 0.0309 | 0.0305 | 0.0284 |
| 600 | 0.0899 | 0.0462 | 0.0457 | 0.0426 |
| 900 | 0.1348 | 0.0693 | 0.0686 | 0.0639 |

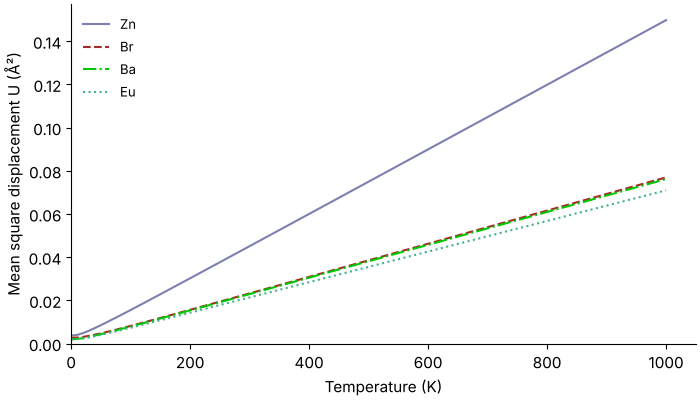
The harmonic mean square displacement along one direction in S326, averaged over directions and over each element's atoms. What remains at 0 K is zero-point motion.

#### The strongest X-ray line, worked through

For 2 1 −1, d = 3.0184 Å, so 2θ = 29.57° and sin θ/λ = 0.1657 per Å. Each element's sum is over its atoms in the calculated cell of 18, and holds their phases and thermal factors.

| Element | f (electrons) | Sum, real part | Imaginary part |
| --- | --- | --- | --- |
| Zn | 25.53 | 0.428 | 1.776 |
| Br | 29.34 | 2.029 | 3.417 |
| Ba | 46.82 | 1.404 | 0.475 |
| Eu | 54.16 | −1.029 | 0.974 |

Adding f times each sum gives |F| = 234.8 electrons. The line's strength is |F|² times the number of equivalent reflections, 4, times the Lorentz and polarisation factor (1 + cos²2θ)/(sin²θ·cos θ) = 27.9. Neutrons have the same form without the factor 1 + cos²2θ.

#### Lines

From 2θ = 3.1° to 70°, 191 distinct reflections reach 1% of the strongest for X-rays or for neutrons. These are the 150 strongest. Reflections that overlap are listed apart.

| h k l | d (Å) | 2θ (°) | Equivalents | X-ray F (electrons) | X-ray strength (strongest = 100) | Neutron F (fm) | Neutron strength (strongest = 100) |
| --- | --- | --- | --- | --- | --- | --- | --- |
| 0 1 0 | 8.0952 | 10.92 | 2 | 28.9 | 5.9 | 6.1 | 5.1 |
| 0 1 1 | 6.2287 | 14.21 | 4 | 72.4 | 43.5 | 15.3 | 38.4 |
| 1 0 0 | 5.6665 | 15.63 | 2 | 32.8 | 3.7 | 10.9 | 8.0 |
| 1 0 −2 | 5.5371 | 15.99 | 2 | 131.0 | 56.0 | 20.8 | 28.1 |
| 1 1 −1 | 5.2253 | 16.95 | 4 | 56.6 | 18.6 | 3.6 | 1.5 |
| 0 0 2 | 4.8759 | 18.18 | 2 | 83.5 | 17.5 | 3.2 | 0.5 |
| 1 1 0 | 4.6422 | 19.10 | 4 | 105.8 | 50.8 | 9.6 | 8.4 |
| 1 1 −2 | 4.5702 | 19.41 | 4 | 109.5 | 52.6 | 10.6 | 9.9 |
| 0 2 0 | 4.0476 | 21.94 | 2 | 53.1 | 4.8 | 7.3 | 1.9 |
| 0 2 1 | 3.7384 | 23.78 | 4 | 116.0 | 38.7 | 5.1 | 1.5 |
| 1 1 1 | 3.5988 | 24.72 | 4 | 70.3 | 13.1 | 6.3 | 2.2 |
| 1 1 −3 | 3.5320 | 25.19 | 4 | 74.9 | 14.3 | 3.8 | 0.8 |
| 1 2 −1 | 3.4836 | 25.55 | 4 | 77.6 | 14.9 | 23.1 | 27.9 |
| 2 0 −2 | 3.4207 | 26.03 | 2 | 122.2 | 17.8 | 10.4 | 2.7 |
| 1 2 0 | 3.2936 | 27.05 | 4 | 126.2 | 34.9 | 29.2 | 39.8 |
| 1 2 −2 | 3.2676 | 27.27 | 4 | 61.7 | 8.2 | 15.8 | 11.5 |
| 2 1 −2 | 3.1510 | 28.30 | 4 | 119.5 | 28.5 | 34.5 | 51.1 |
| 0 2 2 | 3.1144 | 28.64 | 4 | 211.0 | 86.4 | 45.0 | 84.7 |
| 2 1 −1 | 3.0184 | 29.57 | 4 | 234.8 | 100.0 | 45.6 | 82.0 |
| 0 1 3 | 3.0165 | 29.59 | 4 | 65.8 | 7.8 | 13.2 | 6.8 |
| 2 1 −3 | 2.9787 | 29.97 | 4 | 176.9 | 55.2 | 32.4 | 40.4 |
| 1 0 2 | 2.9644 | 30.12 | 2 | 145.7 | 18.5 | 38.6 | 28.4 |
| 1 0 −4 | 2.9085 | 30.72 | 2 | 203.6 | 34.7 | 54.9 | 55.4 |
| 1 2 1 | 2.8514 | 31.35 | 4 | 172.8 | 47.8 | 36.1 | 46.1 |
| 2 0 0 | 2.8333 | 31.55 | 2 | 241.8 | 46.1 | 39.3 | 27.0 |
| 1 2 −3 | 2.8179 | 31.73 | 4 | 197.4 | 60.8 | 39.8 | 54.7 |
| 1 1 2 | 2.7837 | 32.13 | 4 | 206.6 | 64.8 | 35.7 | 43.0 |
| 2 0 −4 | 2.7685 | 32.31 | 2 | 224.5 | 37.8 | 36.9 | 22.7 |
| 1 1 −4 | 2.7372 | 32.69 | 4 | 202.1 | 59.7 | 35.4 | 40.9 |
| 2 1 0 | 2.6742 | 33.48 | 4 | 183.2 | 46.6 | 37.3 | 43.6 |
| 2 1 −4 | 2.6196 | 34.20 | 4 | 179.4 | 42.7 | 35.5 | 37.8 |
| 2 2 −2 | 2.6127 | 34.30 | 4 | 165.2 | 36.0 | 36.5 | 39.8 |
| 2 2 −1 | 2.5356 | 35.37 | 4 | 188.2 | 43.6 | 28.2 | 22.5 |
| 0 2 3 | 2.5345 | 35.39 | 4 | 278.2 | 95.2 | 47.0 | 62.4 |
| 2 2 −3 | 2.5119 | 35.72 | 4 | 157.9 | 30.1 | 21.7 | 13.0 |
| 1 3 −1 | 2.5102 | 35.74 | 4 | 287.8 | 99.7 | 60.1 | 100.0 |
| 0 0 4 | 2.4380 | 36.84 | 2 | 384.6 | 83.3 | 73.3 | 70.4 |
| 1 3 0 | 2.4363 | 36.86 | 4 | 216.7 | 52.8 | 35.8 | 33.5 |
| 1 3 −2 | 2.4257 | 37.03 | 4 | 148.3 | 24.5 | 19.2 | 9.6 |
| 1 2 2 | 2.3916 | 37.58 | 4 | 64.4 | 4.5 | 14.9 | 5.6 |
| 0 3 2 | 2.3610 | 38.08 | 4 | 48.1 | 2.4 | 12.6 | 3.9 |
| 2 2 0 | 2.3211 | 38.76 | 4 | 61.2 | 3.8 | 17.9 | 7.7 |
| 2 1 1 | 2.2885 | 39.34 | 4 | 61.9 | 3.7 | 8.9 | 1.8 |
| 2 1 −5 | 2.2373 | 40.28 | 4 | 146.1 | 19.7 | 26.7 | 15.9 |
| 3 0 −2 | 2.2328 | 40.36 | 2 | 59.2 | 1.6 | 21.1 | 4.9 |
| 1 3 −3 | 2.2237 | 40.54 | 4 | 62.8 | 3.6 | 7.1 | 1.1 |
| 3 0 −4 | 2.2086 | 40.82 | 2 | 95.5 | 4.1 | 10.9 | 1.3 |
| 3 1 −3 | 2.1951 | 41.09 | 4 | 19.4 | 0.3 | 12.8 | 3.6 |
| 1 1 −5 | 2.1936 | 41.12 | 4 | 15.8 | 0.2 | 16.4 | 5.8 |
| 3 1 −2 | 2.1524 | 41.94 | 4 | 98.0 | 8.1 | 16.5 | 5.6 |
| 3 1 −4 | 2.1307 | 42.39 | 4 | 135.9 | 15.2 | 26.8 | 14.7 |
| 2 3 −2 | 2.1186 | 42.64 | 4 | 96.1 | 7.5 | 18.3 | 6.7 |
| 0 2 4 | 2.0884 | 43.29 | 4 | 123.7 | 12.0 | 28.0 | 15.4 |
| 2 3 −1 | 2.0769 | 43.54 | 4 | 68.8 | 3.7 | 20.3 | 8.0 |
| 2 3 −3 | 2.0638 | 43.83 | 4 | 67.6 | 3.5 | 11.7 | 2.6 |
| 2 2 1 | 2.0554 | 44.02 | 4 | 67.3 | 3.4 | 4.2 | 0.3 |
| 3 1 −1 | 2.0195 | 44.84 | 4 | 222.9 | 36.1 | 47.7 | 41.9 |
| 2 2 −5 | 2.0180 | 44.88 | 4 | 73.7 | 3.9 | 8.6 | 1.4 |
| 2 0 2 | 2.0088 | 45.10 | 2 | 161.9 | 9.4 | 24.0 | 5.3 |
| 1 3 2 | 1.9955 | 45.41 | 4 | 139.9 | 13.8 | 21.8 | 8.6 |
| 3 2 −3 | 1.9868 | 45.62 | 4 | 149.3 | 15.6 | 24.7 | 10.9 |
| 3 1 −5 | 1.9841 | 45.69 | 4 | 194.6 | 26.4 | 41.8 | 31.3 |
| 1 3 −4 | 1.9782 | 45.83 | 4 | 164.3 | 18.7 | 27.6 | 13.5 |
| 2 0 −6 | 1.9627 | 46.22 | 2 | 172.9 | 10.1 | 29.6 | 7.7 |
| 3 2 −2 | 1.9551 | 46.41 | 4 | 104.9 | 7.4 | 30.5 | 16.1 |
| 1 4 −1 | 1.9407 | 46.77 | 4 | 179.1 | 21.2 | 45.5 | 35.5 |
| 1 4 0 | 1.9059 | 47.68 | 4 | 141.7 | 12.7 | 33.0 | 18.0 |
| 3 0 0 | 1.8888 | 48.14 | 2 | 98.6 | 3.0 | 16.2 | 2.1 |
| 1 0 4 | 1.8879 | 48.16 | 2 | 89.3 | 2.5 | 22.0 | 3.9 |
| 0 4 2 | 1.8692 | 48.67 | 4 | 76.4 | 3.5 | 1.3 | 0.0 |
| 1 0 −6 | 1.8636 | 48.83 | 2 | 212.2 | 13.5 | 48.7 | 19.0 |
| 3 2 −1 | 1.8539 | 49.10 | 4 | 118.0 | 8.2 | 18.4 | 5.3 |
| 3 0 −6 | 1.8457 | 49.33 | 2 | 59.7 | 1.0 | 19.2 | 2.9 |
| 3 1 0 | 1.8394 | 49.51 | 4 | 54.3 | 1.7 | 23.8 | 8.8 |
| 3 2 −5 | 1.8263 | 49.89 | 4 | 114.0 | 7.4 | 15.7 | 3.8 |
| 1 4 1 | 1.8074 | 50.45 | 4 | 72.3 | 2.9 | 21.8 | 7.2 |
| 3 1 −6 | 1.7995 | 50.69 | 4 | 83.7 | 3.9 | 30.7 | 14.1 |
| 2 2 2 | 1.7994 | 50.69 | 4 | 112.3 | 6.9 | 27.4 | 11.2 |
| 1 4 −3 | 1.7988 | 50.71 | 4 | 51.3 | 1.4 | 16.7 | 4.2 |
| 2 3 1 | 1.7874 | 51.06 | 4 | 110.8 | 6.6 | 34.8 | 18.0 |
| 2 2 −6 | 1.7660 | 51.72 | 4 | 82.1 | 3.5 | 20.0 | 5.8 |
| 2 3 −5 | 1.7627 | 51.83 | 4 | 177.9 | 16.6 | 54.5 | 43.0 |
| 0 2 5 | 1.7570 | 52.01 | 4 | 2.4 | 0.0 | 19.4 | 5.4 |
| 1 3 3 | 1.7568 | 52.01 | 4 | 192.5 | 19.2 | 43.6 | 27.3 |
| 2 4 −2 | 1.7418 | 52.49 | 4 | 73.0 | 2.7 | 14.3 | 2.9 |
| 3 3 −3 | 1.7418 | 52.49 | 4 | 93.2 | 4.4 | 32.7 | 15.1 |
| 1 3 −5 | 1.7411 | 52.52 | 4 | 174.2 | 15.4 | 39.1 | 21.6 |
| 0 4 3 | 1.7180 | 53.28 | 4 | 107.1 | 5.6 | 37.2 | 19.2 |
| 3 2 0 | 1.7116 | 53.49 | 4 | 46.4 | 1.0 | 14.8 | 3.0 |
| 1 2 4 | 1.7110 | 53.52 | 4 | 177.1 | 15.2 | 50.0 | 34.3 |
| 1 2 −6 | 1.6928 | 54.14 | 4 | 84.7 | 3.4 | 26.1 | 9.2 |
| 3 2 −6 | 1.6793 | 54.61 | 4 | 102.3 | 4.9 | 31.7 | 13.4 |
| 2 1 3 | 1.6754 | 54.74 | 4 | 213.6 | 21.1 | 54.1 | 38.6 |
| 4 1 −4 | 1.6734 | 54.81 | 4 | 208.8 | 20.1 | 48.3 | 30.8 |
| 1 4 −4 | 1.6612 | 55.25 | 4 | 103.5 | 4.8 | 22.8 | 6.8 |
| 4 1 −3 | 1.6560 | 55.44 | 4 | 143.6 | 9.3 | 27.8 | 10.0 |
| 3 3 −1 | 1.6501 | 55.66 | 4 | 122.3 | 6.7 | 28.8 | 10.7 |
| 2 4 0 | 1.6468 | 55.78 | 4 | 119.1 | 6.3 | 19.3 | 4.8 |
| 2 1 −7 | 1.6418 | 55.96 | 4 | 169.0 | 12.5 | 38.7 | 19.1 |
| 2 4 −4 | 1.6338 | 56.26 | 4 | 145.9 | 9.2 | 27.1 | 9.3 |
| 3 3 −5 | 1.6306 | 56.38 | 4 | 97.0 | 4.1 | 22.4 | 6.3 |
| 0 0 6 | 1.6253 | 56.58 | 2 | 246.3 | 13.0 | 51.6 | 16.7 |
| 4 1 −2 | 1.5946 | 57.77 | 4 | 41.0 | 0.7 | 22.4 | 6.1 |
| 2 2 3 | 1.5772 | 58.47 | 4 | 194.3 | 15.0 | 39.4 | 18.5 |
| 1 5 −1 | 1.5755 | 58.54 | 4 | 152.7 | 9.3 | 28.2 | 9.4 |
| 4 2 −4 | 1.5755 | 58.54 | 4 | 70.5 | 2.0 | 18.9 | 4.2 |
| 3 2 1 | 1.5566 | 59.32 | 4 | 96.1 | 3.6 | 15.6 | 2.8 |
| 1 5 −2 | 1.5540 | 59.43 | 4 | 47.2 | 0.9 | 19.3 | 4.3 |
| 4 2 −5 | 1.5498 | 59.61 | 4 | 105.8 | 4.3 | 24.4 | 6.9 |
| 2 2 −7 | 1.5490 | 59.64 | 4 | 162.0 | 10.0 | 33.0 | 12.6 |
| 3 3 0 | 1.5474 | 59.71 | 4 | 100.2 | 3.8 | 17.6 | 3.6 |
| 1 3 4 | 1.5469 | 59.73 | 4 | 151.4 | 8.7 | 28.4 | 9.3 |
| 2 4 1 | 1.5433 | 59.88 | 4 | 86.4 | 2.8 | 19.3 | 4.3 |
| 0 5 2 | 1.5365 | 60.17 | 4 | 79.1 | 2.3 | 20.4 | 4.8 |
| 1 3 −6 | 1.5334 | 60.31 | 4 | 150.8 | 8.4 | 29.3 | 9.7 |
| 2 4 −5 | 1.5273 | 60.58 | 4 | 85.3 | 2.7 | 20.0 | 4.5 |
| 3 2 −7 | 1.5243 | 60.71 | 4 | 143.9 | 7.6 | 27.3 | 8.4 |
| 1 4 3 | 1.5235 | 60.74 | 4 | 88.9 | 2.9 | 24.3 | 6.6 |
| 4 2 −2 | 1.5092 | 61.38 | 4 | 96.2 | 3.3 | 29.6 | 9.7 |
| 4 1 −1 | 1.5026 | 61.68 | 4 | 128.8 | 5.9 | 26.5 | 7.7 |
| 1 5 1 | 1.5017 | 61.72 | 4 | 174.0 | 10.7 | 34.5 | 13.1 |
| 3 4 −2 | 1.4995 | 61.82 | 4 | 126.5 | 5.6 | 25.3 | 7.0 |
| 1 5 −3 | 1.4967 | 61.95 | 4 | 202.5 | 14.3 | 43.7 | 20.9 |
| 3 4 −4 | 1.4921 | 62.16 | 4 | 165.4 | 9.5 | 36.7 | 14.6 |
| 4 2 −6 | 1.4893 | 62.29 | 4 | 106.7 | 3.9 | 32.6 | 11.5 |
| 3 1 2 | 1.4754 | 62.94 | 4 | 190.4 | 12.2 | 48.3 | 24.9 |
| 4 1 −7 | 1.4735 | 63.04 | 4 | 205.2 | 14.2 | 48.1 | 24.6 |
| 2 5 −1 | 1.4494 | 64.21 | 4 | 39.5 | 0.5 | 21.0 | 4.6 |
| 3 1 −8 | 1.4412 | 64.62 | 4 | 170.1 | 9.2 | 45.0 | 20.8 |
| 2 4 2 | 1.4257 | 65.41 | 4 | 99.5 | 3.1 | 15.5 | 2.4 |
| 2 3 −7 | 1.4241 | 65.49 | 4 | 116.0 | 4.2 | 29.4 | 8.7 |
| 1 5 −4 | 1.4146 | 65.98 | 4 | 71.4 | 1.6 | 17.1 | 2.9 |
| 3 2 2 | 1.4070 | 66.39 | 4 | 58.9 | 1.0 | 20.1 | 4.0 |
| 2 5 0 | 1.4057 | 66.46 | 4 | 111.0 | 3.7 | 31.4 | 9.7 |
| 0 4 5 | 1.4044 | 66.53 | 4 | 134.5 | 5.4 | 34.6 | 11.8 |
| 2 5 −4 | 1.3976 | 66.89 | 4 | 87.1 | 2.2 | 23.5 | 5.4 |
| 4 1 0 | 1.3954 | 67.01 | 4 | 115.3 | 3.9 | 25.9 | 6.5 |
| 4 3 −2 | 1.3930 | 67.14 | 4 | 122.8 | 4.4 | 24.2 | 5.7 |
| 3 4 0 | 1.3809 | 67.81 | 4 | 137.2 | 5.4 | 31.0 | 9.2 |
| 1 4 4 | 1.3805 | 67.83 | 4 | 103.0 | 3.1 | 29.1 | 8.2 |
| 4 3 −6 | 1.3773 | 68.01 | 4 | 104.0 | 3.1 | 17.7 | 3.0 |
| 1 0 6 | 1.3717 | 68.33 | 2 | 117.6 | 2.0 | 38.4 | 7.0 |
| 1 4 −6 | 1.3709 | 68.37 | 4 | 83.6 | 2.0 | 19.5 | 3.6 |
| 1 3 5 | 1.3699 | 68.43 | 4 | 96.7 | 2.6 | 21.6 | 4.4 |
| 3 4 −6 | 1.3637 | 68.78 | 4 | 150.3 | 6.3 | 33.3 | 10.4 |
| 1 3 −7 | 1.3587 | 69.07 | 4 | 125.1 | 4.3 | 30.9 | 8.9 |
| 1 0 −8 | 1.3586 | 69.08 | 2 | 102.0 | 1.4 | 40.4 | 7.6 |
| 1 1 6 | 1.3524 | 69.44 | 4 | 131.0 | 4.7 | 29.2 | 8.0 |
| 0 6 0 | 1.3492 | 69.63 | 2 | 81.4 | 0.9 | 35.1 | 5.7 |
| 5 1 −5 | 1.3492 | 69.63 | 4 | 76.9 | 1.6 | 22.8 | 4.8 |

### Limits

As a test, six supercells were drawn from the harmonic phonons' own distribution of displacements, with zero-point motion. This is the rms force that the harmonic constants miss in them, as a share of the whole, at the first of 100, 300 and 600 K where it passes 40%. A large share need not shift an element's mean frequency much.

| T (K) | All atoms of S326 | Zn | Br | Ba | Eu |
| --- | --- | --- | --- | --- | --- |
| 100 | 30% | 43% | 29% | 19% | 22% |
| 300 | 71% | 87% | 68% | 36% | 40% |

Texture, absorption, anomalous scattering and diffuse scattering are left out. No thermal expansion could be calculated for S326, so its cell is the static one, and a warm sample's lines would shift. The neutron pattern is the nuclei's alone, with no magnetic lines. Neutrons are strongly absorbed by natural Eu, and that absorption is left out. With the force constants interpolated between the supercell's own wave vectors, S326 has imaginary modes down to 0.17i THz, which are left out of any sum that meets them. At q = (1/9, 2/9, −1/6) in the conventional cell's reciprocal axes, interpolation gives 0.17i THz, and a supercell that holds that wave vector gives 0.34 THz. So that mode is an artefact of the interpolation. In S326 71% of the rms force at 300 K isn't harmonic, so its values at that temperature and above are rough. For Zn in S326 43% of the rms force isn't harmonic at 100 K, so that element's motion is rough from there. No separate long-range electric term is added to the phonons, so the splitting of longitudinal from transverse optical modes is missing at Γ and rough near it.



Further known sources of error: the form of the fit or interpolation.

## Local structure and the atoms' vibrations of polymorph S326

The phonons here are calculated in the learned interatomic potential that was used for the structure search.

Total scattering and X-ray absorption fine structure see distances between atoms, blurred by vibration. Neighbours tend to move together, so the blur is less than their separate motions would give. For two atoms joined by the unit vector d, the mean square relative displacement is σ² = d·U₁·d + d·U₂·d − 2⟨(d·u₁)(d·u₂)⟩, where U is an atom's own mean square displacement and the last term is summed over all the phonons with their phases.

### Polymorph S326

The phonons are the learned potential's, from a supercell of 180 atoms and a mesh of 12×10×8 wave vectors. Distances are those of its static structure, with no thermal expansion.

#### Near contacts

Each row is a set of contacts that symmetry makes equal, in the first shell of its two elements. Two elements are listed if their shortest distance is within 1.25 times the larger of their nearest-neighbour distances. A shell ends at the widest gap in their distances that begins within 1.35 times the shortest. σ² is in Å². The last column is the share of the two atoms' separate motion at 300 K that their moving together removes.

| Pair | Length (Å) | In the primitive cell | σ² at 20 K | σ² at 100 K | σ² at 200 K | σ² at 300 K | σ² at 450 K | σ² at 600 K | Correlation |
| --- | --- | --- | --- | --- | --- | --- | --- | --- | --- |
| Zn–Br | 2.499 | 2 | 0.0028 | 0.0040 | 0.0065 | 0.0093 | 0.0137 | 0.0181 | 72% |
| Zn–Br | 2.503 | 2 | 0.0027 | 0.0036 | 0.0058 | 0.0083 | 0.0122 | 0.0161 | 78% |
| Zn–Br | 2.602 | 2 | 0.0054 | 0.0131 | 0.0247 | 0.0365 | 0.0545 | 0.0725 | 70% |
| Zn–Br | 2.630 | 2 | 0.0040 | 0.0062 | 0.0109 | 0.0159 | 0.0235 | 0.0312 | 67% |
| Zn–Br | 2.649 | 2 | 0.0042 | 0.0072 | 0.0129 | 0.0189 | 0.0280 | 0.0372 | 60% |
| Zn–Br | 2.919 | 2 | 0.0169 | 0.0637 | 0.1258 | 0.1882 | 0.2820 | 0.3759 | −42% |
| Ba–Br | 3.212 | 2 | 0.0028 | 0.0044 | 0.0078 | 0.0113 | 0.0167 | 0.0222 | 72% |
| Ba–Br | 3.217 | 2 | 0.0029 | 0.0046 | 0.0080 | 0.0117 | 0.0174 | 0.0231 | 70% |
| Ba–Br | 3.252 | 2 | 0.0030 | 0.0049 | 0.0087 | 0.0127 | 0.0189 | 0.0251 | 72% |
| Ba–Br | 3.274 | 2 | 0.0030 | 0.0050 | 0.0089 | 0.0130 | 0.0192 | 0.0255 | 64% |
| Ba–Br | 3.314 | 2 | 0.0036 | 0.0070 | 0.0128 | 0.0189 | 0.0282 | 0.0375 | 67% |
| Ba–Br | 3.321 | 2 | 0.0035 | 0.0067 | 0.0122 | 0.0179 | 0.0267 | 0.0355 | 63% |
| Ba–Br | 3.322 | 2 | 0.0036 | 0.0075 | 0.0139 | 0.0206 | 0.0306 | 0.0407 | 45% |
| Ba–Br | 3.345 | 2 | 0.0035 | 0.0066 | 0.0122 | 0.0179 | 0.0267 | 0.0354 | 49% |
| Ba–Br | 3.820 | 2 | 0.0076 | 0.0244 | 0.0476 | 0.0711 | 0.1065 | 0.1418 | −10% |
| Eu–Br | 3.070 | 2 | 0.0029 | 0.0047 | 0.0084 | 0.0123 | 0.0182 | 0.0242 | 73% |
| Eu–Br | 3.075 | 2 | 0.0029 | 0.0046 | 0.0082 | 0.0120 | 0.0177 | 0.0236 | 71% |
| Eu–Br | 3.079 | 2 | 0.0029 | 0.0047 | 0.0083 | 0.0121 | 0.0179 | 0.0238 | 70% |
| Eu–Br | 3.118 | 2 | 0.0041 | 0.0093 | 0.0175 | 0.0259 | 0.0386 | 0.0513 | 53% |
| Eu–Br | 3.152 | 2 | 0.0033 | 0.0059 | 0.0108 | 0.0158 | 0.0235 | 0.0313 | 59% |
| Eu–Br | 3.212 | 2 | 0.0040 | 0.0084 | 0.0157 | 0.0233 | 0.0347 | 0.0462 | 43% |
| Eu–Br | 3.309 | 2 | 0.0047 | 0.0115 | 0.0219 | 0.0325 | 0.0486 | 0.0647 | 19% |
| Eu–Br | 3.309 | 2 | 0.0043 | 0.0098 | 0.0186 | 0.0275 | 0.0411 | 0.0547 | 25% |
| Eu–Br | 4.127 | 2 | 0.0067 | 0.0201 | 0.0391 | 0.0583 | 0.0872 | 0.1162 | 0% |

Where a shell is narrow, a measurement sees its thermal σ² and the static variance of its lengths added together. By kind, and split at any gap of over 0.2 Å, these are:

| Pair | Contacts in the primitive cell | Mean length (Å) | Static variance (Å²) | Thermal σ² at 20 K (Å²) | At 300 K | Range of lengths (Å) | Range of σ² at 300 K |
| --- | --- | --- | --- | --- | --- | --- | --- |
| Zn–Br from 2.50 Å | 10 | 2.577 | 0.0040 | 0.0038 | 0.0178 | 2.499 to 2.649 | 0.0083 to 0.0365 |
| Zn–Br from 2.92 Å | 2 | 2.919 | 0.0000 | 0.0169 | 0.1882 | 2.919 to 2.919 | 0.1882 to 0.1882 |
| Ba–Br from 3.21 Å | 16 | 3.282 | 0.0023 | 0.0032 | 0.0155 | 3.212 to 3.345 | 0.0113 to 0.0206 |
| Ba–Br from 3.82 Å | 2 | 3.820 | 0.0000 | 0.0076 | 0.0711 | 3.820 to 3.820 | 0.0711 to 0.0711 |
| Eu–Br from 3.07 Å | 16 | 3.166 | 0.0088 | 0.0036 | 0.0202 | 3.070 to 3.309 | 0.0120 to 0.0325 |
| Eu–Br from 4.13 Å | 2 | 4.127 | 0.0000 | 0.0067 | 0.0583 | 4.127 to 4.127 | 0.0583 to 0.0583 |

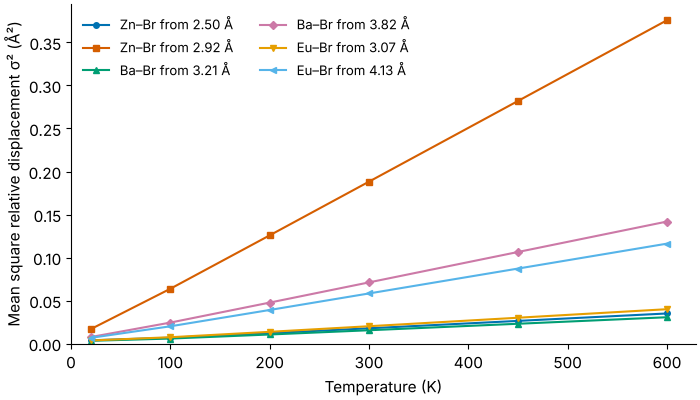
The mean σ² of each kind of near contact in S326. A stiff bond has a small value that rises slowly.

#### Pair distribution

Every pair within 13.5 Å adds a Gaussian of variance σ² at its distance. With ρᵢⱼ(r) the pairs of two elements per Å and per atom, each counted from both of its atoms, ρ the atoms per Å³ and w an element's weight, G(r) = Σ wᵢ·wⱼ·ρᵢⱼ(r)/(⟨w⟩²·r) − 4πr·ρ. Here ρ = 1/29.783. For X-rays w is taken as the atomic number, and for neutrons it is the natural element's scattering length in pymatgen's table. At 300 K, in 1/Å²:

| r (Å) | X-rays | neutrons |
| --- | --- | --- |
| 1.20 | −0.51 | −0.51 |
| 1.30 | −0.55 | −0.55 |
| 1.40 | −0.59 | −0.59 |
| 1.50 | −0.63 | −0.63 |
| 1.60 | −0.67 | −0.67 |
| 1.70 | −0.72 | −0.72 |
| 1.80 | −0.76 | −0.76 |
| 1.90 | −0.80 | −0.80 |
| 2.00 | −0.84 | −0.83 |
| 2.10 | −0.87 | −0.86 |
| 2.20 | −0.89 | −0.88 |
| 2.30 | −0.84 | −0.79 |
| 2.40 | −0.55 | −0.38 |
| 2.50 | −0.21 | 0.10 |
| 2.60 | −0.34 | −0.05 |
| 2.70 | −0.64 | −0.46 |
| 2.80 | −0.80 | −0.73 |
| 2.90 | −0.54 | −0.59 |
| 3.00 | 0.44 | 0.15 |
| 3.10 | 1.60 | 0.99 |
| 3.20 | 2.16 | 1.27 |
| 3.30 | 1.70 | 0.89 |
| 3.40 | 0.74 | 0.35 |
| 3.50 | 0.34 | 0.50 |
| 3.60 | 0.68 | 1.32 |
| 3.70 | 1.06 | 1.92 |
| 3.80 | 1.00 | 1.78 |
| 3.90 | 0.63 | 1.18 |
| 4.00 | 0.18 | 0.51 |
| 4.10 | −0.25 | −0.07 |
| 4.20 | −0.59 | −0.49 |
| 4.30 | −0.81 | −0.72 |
| 4.40 | −0.92 | −0.82 |
| 4.50 | −1.00 | −0.90 |
| 4.60 | −1.10 | −1.02 |
| 4.70 | −1.12 | −1.11 |
| 4.80 | −0.98 | −1.09 |
| 4.90 | −0.69 | −0.95 |
| 5.00 | −0.38 | −0.74 |
| 5.10 | −0.14 | −0.53 |
| 5.20 | 0.00 | −0.37 |
| 5.30 | 0.00 | −0.32 |
| 5.40 | −0.10 | −0.37 |
| 5.50 | −0.17 | −0.41 |
| 5.60 | −0.10 | −0.30 |
| 5.70 | 0.14 | 0.02 |
| 5.80 | 0.44 | 0.46 |
| 5.90 | 0.75 | 0.91 |
| 6.00 | 1.04 | 1.26 |
| 6.10 | 1.20 | 1.38 |
| 6.20 | 1.09 | 1.12 |
| 6.30 | 0.71 | 0.58 |
| 6.40 | 0.27 | 0.02 |
| 6.50 | −0.04 | −0.34 |
| 6.60 | −0.11 | −0.42 |
| 6.70 | 0.00 | −0.27 |
| 6.80 | 0.17 | 0.01 |
| 6.90 | 0.25 | 0.27 |
| 7.00 | 0.19 | 0.43 |
| 7.10 | 0.02 | 0.49 |
| 7.20 | −0.22 | 0.44 |
| 7.30 | −0.50 | 0.22 |
| 7.40 | −0.81 | −0.13 |
| 7.50 | −1.07 | −0.52 |
| 7.60 | −1.21 | −0.82 |
| 7.70 | −1.10 | −0.92 |
| 7.80 | −0.68 | −0.74 |
| 7.90 | −0.03 | −0.34 |
| 8.00 | 0.61 | 0.11 |

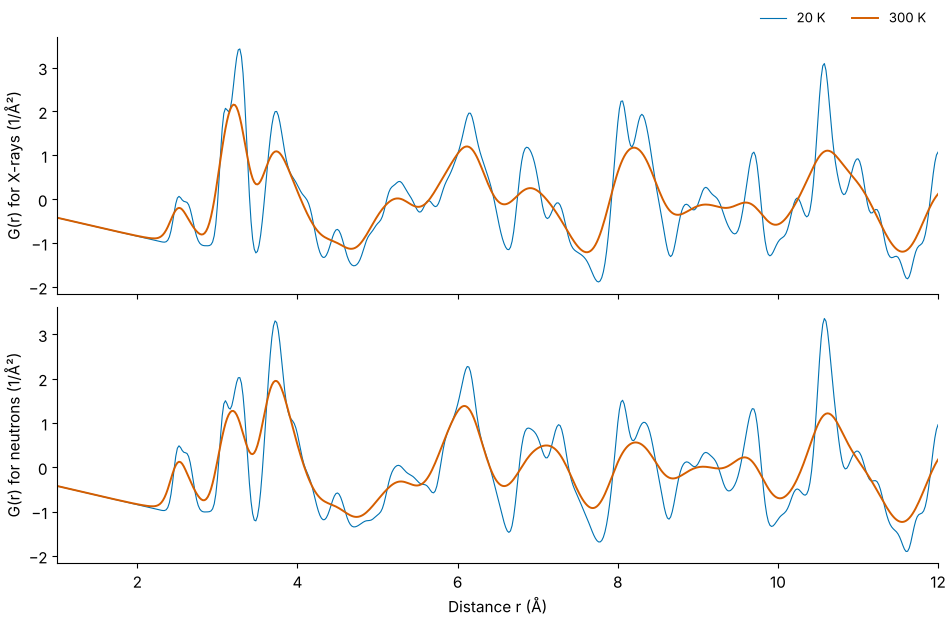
The reduced pair distribution function of S326 at 20 and 300 K, weighted for X-rays and for neutrons. The peaks' widths come from harmonic vibration alone, with no instrument's blur.

#### Kinetic energies and isotopes

An atom's kinetic energy K is half of its share of every mode's energy, and its mean force constant is its mass times its mean square angular frequency. K exceeds the classical 3kT/2 by an amount that, when hot, goes as the force constant over the mass, so among one element's sites the stiffest draws the heavy isotopes most. Modes too soft to count elsewhere are given their classical energy here. For a nominal isotope one unit heavier than the element's mean mass m, whether or not it has one, ln β = (K/kT − 3/2)/(m + 1), to first order in the mass. For the first site below at 300 K that is (40.037/25.852 − 1.5)/(65.38 + 1) = 0.73×10⁻³. Between two phases at equilibrium the difference of their 1000 ln β is the vibrational part of the fractionation, per thousand. In the heaviest elements the nucleus's size matters more.

| Element | Atoms | Nearest neighbour (Å) | K at 20 K (meV) | K at 300 K | K at 600 K | Force constant (N/m) | 1000 ln β at 300 K | At 600 K |
| --- | --- | --- | --- | --- | --- | --- | --- | --- |
| Zn | 2 | 2.499 | 10.852 | 40.037 | 78.191 | 66 | 0.73 | 0.18 |
| Br | 2 | 2.630 | 9.983 | 39.703 | 78.021 | 59 | 0.44 | 0.11 |
| Br | 2 | 2.499 | 9.822 | 39.752 | 78.046 | 62 | 0.47 | 0.12 |
| Br | 2 | 2.503 | 9.851 | 39.746 | 78.043 | 62 | 0.46 | 0.12 |
| Br | 2 | 2.602 | 9.346 | 39.607 | 77.972 | 53 | 0.40 | 0.10 |
| Br | 2 | 2.649 | 9.755 | 39.669 | 78.003 | 57 | 0.43 | 0.11 |
| Br | 2 | 2.919 | 8.400 | 39.440 | 77.888 | 42 | 0.32 | 0.08 |
| Ba | 2 | 3.212 | 8.034 | 39.415 | 77.876 | 70 | 0.18 | 0.04 |
| Eu | 2 | 3.070 | 7.235 | 39.295 | 77.816 | 63 | 0.13 | 0.03 |

### Limits

As a test, six supercells were drawn from the harmonic phonons' own distribution of displacements, with zero-point motion. This is the rms force that the harmonic constants miss in them, as a share of the whole, at the first of 100, 300 and 600 K where it passes 40%. A large share need not shift an element's mean frequency much.

| T (K) | All atoms of S326 | Zn | Br | Ba | Eu |
| --- | --- | --- | --- | --- | --- |
| 100 | 30% | 43% | 29% | 19% | 22% |
| 300 | 71% | 87% | 68% | 36% | 40% |

The motion is harmonic, so the peaks are symmetric. These values have no error bar of their own. With the force constants interpolated between the supercell's own wave vectors, S326 has imaginary modes down to 0.17i THz, which are left out of any sum that meets them. At q = (1/9, 2/9, −1/6) in the conventional cell's reciprocal axes, interpolation gives 0.17i THz, and a supercell that holds that wave vector gives 0.34 THz. So that mode is an artefact of the interpolation. The potential has no spins, so magnetic order, its heat capacity and its coupling to the lattice are left out. In S326 71% of the rms force at 300 K isn't harmonic, so its values at that temperature and above are rough. For Zn in S326 43% of the rms force isn't harmonic at 100 K, so that element's motion is rough from there. No separate long-range electric term is added to the phonons, so the splitting of longitudinal from transverse optical modes is missing at Γ and rough near it. Neutrons are strongly absorbed by natural Eu, and that absorption is left out.

## Optical properties of BaEuZnBr6 in polymorph S326

It is one ordered structure, in space group Pc.

#### Set-up

The cell has 18 atoms, and these vectors in Å, which fix the axes x, y and z and all fractional coordinates: a₁ = (6.8436, 0.0000, -0.0044); a₂ = (0.0000, 8.0952, 0.0000); a₃ = (0.2460, 0.0000, 9.7517). The ground state is that of r²SCAN+rVV10 in VASP, at 600 eV on a 4×3×3 mesh, with 162 valence electrons. A Hubbard U − J of 5.3 eV on the f shell of Eu is added, as calculated in VASP for this composition, chosen within the range tried to match HSE06's gap, and the structure is kept as it was relaxed, without a U and with the relaxation's own spins. The spins are in the lowest collinear order that was found for a cell of 18 atoms, with opposed sublattices.

```
       N       E                     dE             d eps       ncg     rms          rms(c)
DAV:   1     0.192715273123E+04    0.19272E+04   -0.69488E+04  5910   0.211E+03
DAV:   2     0.199061262068E+03   -0.17281E+04   -0.16389E+04  6810   0.553E+02
DAV:   3    -0.305104544915E+03   -0.50417E+03   -0.48924E+03  9510   0.303E+02
DAV:   4    -0.356255117302E+03   -0.51151E+02   -0.50438E+02  9660   0.120E+02
DAV:   5    -0.359762277265E+03   -0.35072E+01   -0.34775E+01 10320   0.355E+01
DAV:   6    -0.360042824244E+03   -0.28055E+00   -0.27975E+00 10740   0.984E+00    0.510E+01
DAV:   7    -0.338878703124E+03    0.21164E+02   -0.13097E+01  9540   0.575E+01    0.328E+01
DAV:   8    -0.340070214250E+03   -0.11915E+01   -0.50002E+00 10110   0.201E+01    0.281E+01
DAV:   9    -0.340055843685E+03    0.14371E-01   -0.10068E+00 10815   0.471E+00    0.256E+01
DAV:  10    -0.340090824598E+03   -0.34981E-01   -0.32868E-01 10830   0.287E+00    0.187E+01
DAV:  11    -0.340126387281E+03   -0.35563E-01   -0.60134E-01  9840   0.553E+00    0.177E+01
DAV:  12    -0.340178754561E+03   -0.52367E-01   -0.29086E-01 10875   0.296E+00    0.457E+00
DAV:  13    -0.340185882363E+03   -0.71278E-02   -0.86488E-02 10800   0.166E+00    0.581E-01
DAV:  14    -0.340180731972E+03    0.51504E-02   -0.53654E-02  9975   0.127E+00    0.518E-01
DAV:  15    -0.340182612619E+03   -0.18806E-02   -0.22942E-02 11730   0.519E-01    0.346E-01
DAV:  16    -0.340183942943E+03   -0.13303E-02   -0.12272E-02 11130   0.301E-01    0.128E-01
DAV:  17    -0.340184701362E+03   -0.75842E-03   -0.76983E-03 11730   0.220E-01    0.103E-01
DAV:  18    -0.340185184331E+03   -0.48297E-03   -0.48779E-03 11265   0.152E-01    0.671E-02
DAV:  19    -0.340185495899E+03   -0.31157E-03   -0.33201E-03 11340   0.109E-01    0.554E-02
DAV:  20    -0.340185680484E+03   -0.18459E-03   -0.20525E-03 10770   0.897E-02    0.505E-02
DAV:  21    -0.340185803284E+03   -0.12280E-03   -0.12160E-03  8730   0.603E-02    0.508E-02
DAV:  22    -0.340185886916E+03   -0.83632E-04   -0.84577E-04  7215   0.497E-02    0.520E-02
DAV:  23    -0.340185940893E+03   -0.53977E-04   -0.52023E-04  6555   0.418E-02    0.613E-02
DAV:  24    -0.340185970029E+03   -0.29136E-04   -0.30227E-04  6255   0.340E-02    0.577E-02
DAV:  25    -0.340185987810E+03   -0.17781E-04   -0.19597E-04  5565   0.263E-02    0.548E-02
DAV:  26    -0.340185997335E+03   -0.95242E-05   -0.12318E-04  5460   0.269E-02    0.397E-02
DAV:  27    -0.340186002548E+03   -0.52139E-05   -0.76183E-05  5460   0.218E-02    0.288E-02
DAV:  28    -0.340186005282E+03   -0.27334E-05   -0.49902E-05  6705   0.228E-02
   1 F= -.34018601E+03 E0= -.34018601E+03  d E =-.919504E-15  mag=     0.0000
```

Its density was then held while many empty bands were found on other meshes. ε₂ is the sum of the squared dipoles of all the vertical transitions at each energy, integrated by tetrahedra, and ε₁ follows from it by the Kramers–Kronig relation. This treats electrons and holes as independent, so it has no excitons, no local fields and no transitions that need a phonon. These are the optical run's main settings.

```
ENCUT = 600
NBANDS = 241
ISMEAR = -5
SIGMA = 0.03
ISPIN = 2
LDAU = True
LDAUL = -1 -1 -1 3
LDAUU = 0.0 0.0 0.0 5.3
METAGGA = R2SCAN
LUSE_VDW = True
BPARAM = 11.95
CPARAM = 0.0093
ICHARG = 11
LOPTICS = True
OMEGAMAX = 120
NEDOS = 12001
CSHIFT = 1e-06
```

#### Convergence

On the 3×3×2 mesh VASP's real part begins with the static tensor:

```
  frequency dependent      REAL DIELECTRIC FUNCTION (independent particle, no local field effects) density-density
     E(ev)        X           Y           Z          XY          YZ          ZX
    0.000000    3.904657    3.963295    4.002376    0.000000    0.000000   -0.013692
```

On the 4×4×3 mesh VASP's real part begins with the static tensor:

```
  frequency dependent      REAL DIELECTRIC FUNCTION (independent particle, no local field effects) density-density
     E(ev)        X           Y           Z          XY          YZ          ZX
    0.000000    3.896477    3.954848    3.989314    0.000000    0.000000   -0.013039
```

| Mesh | Distinct points | Bands | Complete to (eV) | Least direct gap (eV) | ε₁(0) along x | Along y | Along z | Mean |
| --- | --- | --- | --- | --- | --- | --- | --- | --- |
| 3×3×2 | 8 | 270 | 24.39 | 2.762 | 3.905 | 3.963 | 4.002 | 3.957 |
| 4×4×3 | 21 | 300 | 27.19 | 2.762 | 3.897 | 3.955 | 3.989 | 3.947 |

A run is complete up to its top band's lowest level, measured from the valence top. VASP rounds the number of bands up to suit its processors, so two meshes can have unlike numbers. The finer mesh is the one used from here on. As a check, the static limit was also summed directly from the dipoles at the mesh's points, as ε = 1 + (8π e²/V) Σ w r²/ΔE, where r² is the squared dipole as a mean over x, y and z, with e² = 14.400 eV Å, V = 540.25 Å³ and w each point's weight with its spins. That gives 3.947, against 3.947 from VASP. Up to 22 eV, where both runs are complete, this sum is 3.861 on the coarser mesh and 3.857 on the finer. The table shows how this sum and the oscillator strengths build up with the transitions' energy.

| Up to (eV) | ε₁(0) so far | Electrons' worth of strength |
| --- | --- | --- |
| 3 | 1.001 | 0.00 |
| 4 | 1.013 | 0.05 |
| 5 | 1.172 | 1.41 |
| 6 | 1.359 | 3.62 |
| 7 | 1.858 | 12.13 |
| 8 | 2.423 | 24.39 |
| 9 | 2.781 | 34.46 |
| 10 | 3.011 | 42.55 |
| 12 | 3.344 | 58.07 |
| 14 | 3.548 | 71.42 |
| 16 | 3.649 | 80.23 |
| 18 | 3.751 | 91.97 |
| 20 | 3.819 | 101.35 |
| 22 | 3.857 | 107.94 |
| 24 | 3.894 | 115.61 |
| 26 | 3.921 | 122.18 |
| 28 | 3.932 | 125.29 |
| 30 | 3.938 | 127.41 |
| all | 3.947 | 131.61 |

A complete set of bands would give about the cell's 162 electrons, so 30 are missing, all in transitions above 27.19 eV. One electron's strength at the energy ΔE adds (4π e² ħ²/mV)/ΔE² = 2.55 eV²/ΔE² to the static permittivity. So the permittivity here is too low, by at most 30 × 2.55/27.19² = 0.10, and by less as far as those transitions lie higher.

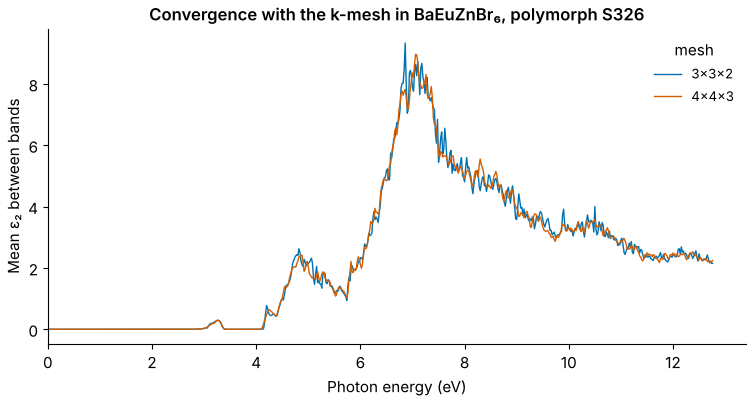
The mean ε₂ of transitions between bands on each k-mesh, as calculated, with no shift and no further smoothing.

#### The gap

The band edges were sought on the finer mesh and in a further run at the held density, at Γ and at the points where the band edges lay without a U. These are VASP's levels in eV round the gap, where the edges and the least direct gap lie. The two spins have the same levels, so either stands for both.

```
 spin component 1
 k-point    18 :       0.0000    0.5000    0.3333
  band No.  band energies     occupation
     80       2.2049      1.00000
     81       2.2216      1.00000
     82       5.5120      0.00000
     83       5.5768      0.00000
 spin component 1
 k-point     1 :       0.0000    0.0000    0.0000
  band No.  band energies     occupation
     80       2.2074      1.00000
     81       2.2164      1.00000
     82       4.9786      0.00000
     83       5.5639      0.00000
```

So r²SCAN+rVV10+U has the valence top at (0, 0.5, 0.333) and the conduction bottom at Γ, and its gap is 4.9786 − 2.2216 = 2.757 eV. The least direct gap is 2.762 eV, at Γ.

A semilocal functional tends to make gaps too narrow, so the levels were calculated again in the hybrid HSE06, with no U. A gap needs fewer k-points than a spectrum does. It was run at 500 eV on a 2×2×2 mesh, with the points where the band edges lay without a U added at no weight where the mesh lacks them. r²SCAN+U was run first with the same settings and no rVV10, to give the starting orbitals and a gap to compare with.

```
 spin component 1
 k-point     7 :       0.0000    0.5000    0.5000
  band No.  band energies     occupation
     80       2.2136      1.00000
     81       2.2350      1.00000
     82       5.5974      0.00000
     83       5.6087      0.00000
 spin component 1
 k-point     1 :       0.0000    0.0000    0.0000
  band No.  band energies     occupation
     80       2.2181      1.00000
     81       2.2269      1.00000
     82       5.0300      0.00000
     83       5.5918      0.00000
```

Its gap is 5.0300 − 2.2350 = 2.795 eV, and its least direct gap among these few points 2.803 eV. The hybrid then took these settings and cycles.

```
ENCUT = 500
NBANDS = 100
ISPIN = 2
GGA = PE
LHFCALC = True
HFSCREEN = 0.20787
PRECFOCK = Fast
```

```
       N       E                     dE             d eps       ncg     rms          rms(c)
DAV:   1    -0.115272794365E+03   -0.11527E+03   -0.46348E+00  4720   0.233E+01    0.550E+00
DAV:   2    -0.115319007403E+03   -0.46213E-01   -0.34551E-01  6120   0.347E+00    0.417E+00
DAV:   3    -0.115317509279E+03    0.14981E-02   -0.28279E-02  6080   0.139E+00    0.300E+00
DAV:   4    -0.115316552600E+03    0.95668E-03   -0.71738E-03  6420   0.680E-01    0.216E+00
DAV:   5    -0.115316251753E+03    0.30085E-03   -0.21747E-03  4520   0.261E-01    0.162E+00
DAV:   6    -0.115316144315E+03    0.10744E-03   -0.13428E-03  4360   0.162E-01    0.124E+00
DAV:   7    -0.115316120232E+03    0.24083E-04   -0.53859E-04  3960   0.131E-01
   1 F= -.11531612E+03 E0= -.11531612E+03  d E =-.243593E-15  mag=    -0.0000
```

These are its levels at every point that was run, in spin 1.

```
 spin component 1
 k-point     1 :       0.0000    0.0000    0.0000
  band No.  band energies     occupation
     80       2.4296      1.00000
     81       2.4400      1.00000
     82       5.2518      0.00000
     83       5.9175      0.00000
 k-point     2 :       0.5000    0.0000    0.0000
  band No.  band energies     occupation
     80       2.4355      1.00000
     81       2.4386      1.00000
     82       5.6711      0.00000
     83       5.7046      0.00000
 k-point     3 :       0.0000    0.5000    0.0000
  band No.  band energies     occupation
     80       2.4302      1.00000
     81       2.4383      1.00000
     82       5.7405      0.00000
     83       5.8696      0.00000
 k-point     4 :       0.5000    0.5000    0.0000
  band No.  band energies     occupation
     80       2.4327      1.00000
     81       2.4394      1.00000
     82       5.7947      0.00000
     83       5.8046      0.00000
 k-point     5 :       0.0000    0.0000    0.5000
  band No.  band energies     occupation
     80       2.4361      1.00000
     81       2.4404      1.00000
     82       5.6370      0.00000
     83       5.6719      0.00000
 k-point     6 :       0.5000    0.0000    0.5000
  band No.  band energies     occupation
     80       2.4383      1.00000
     81       2.4407      1.00000
     82       5.6746      0.00000
     83       5.8239      0.00000
 k-point     7 :       0.0000    0.5000    0.5000
  band No.  band energies     occupation
     80       2.4269      1.00000
     81       2.4441      1.00000
     82       5.9249      0.00000
     83       5.9391      0.00000
 k-point     8 :       0.5000    0.5000    0.5000
  band No.  band energies     occupation
     80       2.4315      1.00000
     81       2.4405      1.00000
     82       5.8260      0.00000
     83       5.8913      0.00000
 k-point     9 :       0.0000    0.5000   -0.2500
  band No.  band energies     occupation
     80       2.4296      1.00000
     81       2.4401      1.00000
     82       5.8224      0.00000
     83       5.9116      0.00000
```

The valence top lies at (0, 0.5, 0.5) and the conduction bottom at Γ, so the gap is 5.2518 − 2.4441 = 2.808 eV. Among these points the least direct gap is 2.812 eV, at Γ. At the same settings the hybrid thus changes the gap by +0.013 eV. Those settings, with no rVV10, a lower cutoff and fewer points, take the gap from r²SCAN+rVV10+U's 2.757 to 2.795 eV, which no error bar here covers. Against the gap of the spectrum's own bands, HSE06's lies 2.8077 − 2.7570 = 0.0507 eV higher. Moving all their empty levels up by that puts their least direct gap at 2.762 + 0.051 = 2.81 eV.

U was chosen so that r²SCAN+U gives HSE06's gap in this composition, so the two gaps agree largely by construction.

For an error bar both were run again on a 2×1×1 mesh. First r²SCAN+U, then HSE06:

```
 spin component 1
 k-point     3 :       0.0000    0.5000   -0.2500
  band No.  band energies     occupation
     80       2.2151      1.00000
     81       2.2321      1.00000
     82       5.5016      0.00000
     83       5.5916      0.00000
 spin component 1
 k-point     1 :       0.0000    0.0000    0.0000
  band No.  band energies     occupation
     80       2.2174      1.00000
     81       2.2260      1.00000
     82       5.0336      0.00000
     83       5.5944      0.00000
```

```
 spin component 2
 k-point     3 :       0.0000    0.5000   -0.2500
  band No.  band energies     occupation
     80       2.4443      1.00000
     81       2.4608      1.00000
     82       5.8199      0.00000
     83       5.9090      0.00000
 spin component 1
 k-point     1 :       0.0000    0.0000    0.0000
  band No.  band energies     occupation
     80       2.4268      1.00000
     81       2.4364      1.00000
     82       5.2719      0.00000
     83       5.9325      0.00000
```

Here the gaps are 5.0336 − 2.2321 = 2.801 eV and 5.2719 − 2.4608 = 2.811 eV, so the hybrid's change is +0.010 eV. HSE06's gaps on the two meshes differ by |2.8077 − 2.8111| = 0.0034 eV.

Heavy atoms' orbitals make up part of the band edges, so r²SCAN+U was also run with spinors and spin–orbit coupling, self-consistently on a 2×2×2 mesh with the points where the band edges lay without a U added, and with the spins along z. Without the coupling it gave edges that are already printed above. These are the edges with it, where each level holds one electron.

```
 k-point     6 :       0.5000    0.0000    0.5000
  band No.  band energies     occupation
    159       2.4047      1.00000
    160       2.4054      1.00000
    161       2.4997      1.00000
    162       2.5012      1.00000
    163       5.3546      0.00000
    164       5.3546      0.00000
    165       5.4909      0.00000
    166       5.4927      0.00000
 k-point     1 :       0.0000    0.0000    0.0000
  band No.  band energies     occupation
    159       2.4062      1.00000
    160       2.4065      1.00000
    161       2.4942      1.00000
    162       2.4943      1.00000
    163       5.0299      0.00000
    164       5.0309      0.00000
    165       5.5910      0.00000
    166       5.5914      0.00000
```

The gap goes from 5.0300 − 2.2350 = 2.795 eV to 5.0299 − 2.5012 = 2.529 eV, a change of -0.266 eV. Added to HSE06's gap, that gives 2.54 eV. The spectrum below leaves the coupling out.

#### Which transitions are allowed

A transition's oscillator strength along an axis is f = ΔE |r|² / (ħ²/2m), with r the dipole between its two states, read from VASP's file WAVEDER. It is added up over degenerate levels, for one spin. ħ²/2m is 3.810 eV Å². Here and below, physical constants are CODATA's. V1 is the highest filled band and C1 the lowest empty one. Here a transition counts as allowed if f reaches 0.05 along some axis, as forbidden if it stays under 0.001, and as weak in between. These are the lowest at the points of the further run, among those from at most the 11 highest filled bands to at most the 7 lowest empty ones, with r²SCAN+rVV10+U's own energies.

At Γ:

| ΔE (eV) | From | To | r² along x, y, z (Å²) | f along x | f along y | f along z | Kind |
| --- | --- | --- | --- | --- | --- | --- | --- |
| 2.762 | V1 (Eu f 98%) | C1 (Zn s 51%, Br p 24% and Br s 17%) | 0.0026, 0.0064, 0.0022 | 0.0019 | 0.0047 | 0.0016 | weak |
| 2.771 | V2 (Eu f 99%) | C1 (Zn s 51%, Br p 24% and Br s 17%) | 0.0054, 0.0019, 0.0000 | 0.0039 | 0.0014 | 0.0000 | weak |
| 2.779 | V3 (Eu f 99%) | C1 (Zn s 51%, Br p 24% and Br s 17%) | 0.0010, 0.0029, 0.0001 | 0.0007 | 0.0021 | 0.0001 | weak |
| 2.787 | V4 (Eu f 99%) | C1 (Zn s 51%, Br p 24% and Br s 17%) | 0.0046, 0.0074, 0.0008 | 0.0034 | 0.0054 | 0.0006 | weak |
| 2.792 | V5 (Eu f 99%) | C1 (Zn s 51%, Br p 24% and Br s 17%) | 0.0015, 0.0138, 0.0002 | 0.0011 | 0.0101 | 0.0002 | weak |
| 2.803 | V6 (Eu f 99%) | C1 (Zn s 51%, Br p 24% and Br s 17%) | 0.0125, 0.0010, 0.0003 | 0.0092 | 0.0008 | 0.0002 | weak |
| 2.816 | V7 (Eu f 100%) | C1 (Zn s 51%, Br p 24% and Br s 17%) | 0.0000, 0.0000, 0.0002 | 0.0000 | 0.0000 | 0.0002 | forbidden |
| 3.348 | V1 (Eu f 98%) | C2 (Zn s 48% and Br p 35%) | 0.0013, 0.0200, 0.0006 | 0.0012 | 0.0176 | 0.0006 | weak |
| 3.357 | V2 (Eu f 99%) | C2 (Zn s 48% and Br p 35%) | 0.0000, 0.0090, 0.0042 | 0.0000 | 0.0079 | 0.0037 | weak |
| 3.364 | V3 (Eu f 99%) | C2 (Zn s 48% and Br p 35%) | 0.0057, 0.0008, 0.0034 | 0.0051 | 0.0007 | 0.0030 | weak |

At (0, 0.5, -0.25):

| ΔE (eV) | From | To | r² along x, y, z (Å²) | f along x | f along y | f along z | Kind |
| --- | --- | --- | --- | --- | --- | --- | --- |
| 3.249 | V1 (Eu f 98%) | C1 (Zn s 52% and Br p 34%) | 0.0014, 0.0016, 0.0008 | 0.0012 | 0.0014 | 0.0006 | weak |
| 3.261 | V2 (Eu f 98%) | C1 (Zn s 52% and Br p 34%) | 0.0018, 0.0018, 0.0022 | 0.0015 | 0.0016 | 0.0019 | weak |
| 3.268 | V3 (Eu f 99%) | C1 (Zn s 52% and Br p 34%) | 0.0046, 0.0013, 0.0012 | 0.0039 | 0.0011 | 0.0011 | weak |
| 3.273 | V4 (Eu f 99%) | C1 (Zn s 52% and Br p 34%) | 0.0012, 0.0000, 0.0017 | 0.0010 | 0.0000 | 0.0014 | weak |
| 3.286 | V5 (Eu f 99%) | C1 (Zn s 52% and Br p 34%) | 0.0012, 0.0035, 0.0012 | 0.0011 | 0.0030 | 0.0010 | weak |
| 3.292 | V6 (Eu f 99%) | C1 (Zn s 52% and Br p 34%) | 0.0015, 0.0005, 0.0003 | 0.0013 | 0.0004 | 0.0002 | weak |
| 3.306 | V7 (Eu f 100%) | C1 (Zn s 52% and Br p 34%) | 0.0001, 0.0002, 0.0015 | 0.0001 | 0.0001 | 0.0013 | weak |
| 3.341 | V1 (Eu f 98%) | C2 (Zn s 50% and Br p 35%) | 0.0029, 0.0006, 0.0024 | 0.0025 | 0.0006 | 0.0021 | weak |
| 3.353 | V2 (Eu f 98%) | C2 (Zn s 50% and Br p 35%) | 0.0011, 0.0014, 0.0062 | 0.0009 | 0.0012 | 0.0054 | weak |
| 3.360 | V3 (Eu f 99%) | C2 (Zn s 50% and Br p 35%) | 0.0037, 0.0000, 0.0035 | 0.0033 | 0.0000 | 0.0031 | weak |

The lowest transition, at Γ, goes from Eu f 98% to Zn s 51%, Br p 24% and Br s 17%. It is weak, with f = 0.005 along y. None of the transitions listed is allowed.

#### The spectrum

These are rows of VASP's imaginary part, every 0.1 eV and then every 0.5, on the 4×4×3 mesh, from just under the gap, before any shift.

```
  frequency dependent IMAGINARY DIELECTRIC FUNCTION (independent particle, no local field effects) density-density
     E(ev)      X         Y         Z        XY        YZ        ZX
    2.500000    0.000000    0.000000    0.000000    0.000000    0.000000    0.000000
    2.600000    0.000000    0.000000    0.000000    0.000000    0.000000    0.000000
    2.700000    0.000000    0.000000    0.000000    0.000000    0.000000    0.000000
    2.800000    0.000227    0.000497    0.000155    0.000000    0.000000   -0.000037
    2.900000    0.006541    0.010781    0.003846    0.000000    0.000000   -0.001064
    3.000000    0.025491    0.045707    0.015471    0.000000    0.000000   -0.003682
    3.100000    0.105719    0.172905    0.083540    0.000000    0.000000   -0.011238
    3.200000    0.224237    0.208990    0.191828    0.000000    0.000000   -0.024060
    3.300000    0.268111    0.251335    0.255235    0.000000    0.000000   -0.042161
    3.400000    0.002873    0.001102    0.007266    0.000000    0.000000   -0.002720
    3.500000    0.000000    0.000000    0.000000    0.000000    0.000000    0.000000
    3.600000    0.000000    0.000000    0.000000    0.000000    0.000000    0.000000
    3.700000    0.000000    0.000000    0.000000    0.000000    0.000000    0.000000
    3.800000    0.000000    0.000000    0.000000    0.000000    0.000000    0.000000
    3.900000    0.000000    0.000000    0.000000    0.000000    0.000000    0.000000
    4.000000    0.000000    0.000000    0.000000    0.000000    0.000000    0.000000
    4.100000    0.029079    0.013971    0.004472    0.000000    0.000000   -0.007757
    4.200000    0.729015    0.457350    0.247511    0.000000    0.000000   -0.078020
    4.300000    0.798660    0.472950    0.420396    0.000000    0.000000   -0.102273
    4.400000    0.672388    0.291047    0.469647    0.000000    0.000000   -0.148859
    4.500000    1.344287    0.772553    0.932875    0.000000    0.000000   -0.241785
    4.600000    1.434041    1.207155    1.500144    0.000000    0.000000   -0.217321
    4.700000    1.915425    1.887629    2.170759    0.000000    0.000000   -0.363741
    4.800000    1.948843    2.408422    2.276899    0.000000    0.000000    0.061880
    4.900000    1.832981    2.364996    2.404282    0.000000    0.000000    0.053791
    5.000000    1.613258    2.021262    2.443120    0.000000    0.000000    0.294390
    5.100000    1.590417    1.660946    1.770432    0.000000    0.000000    0.453590
    5.200000    1.394067    1.892900    1.689488    0.000000    0.000000    0.219875
    5.300000    2.125542    1.670089    1.858565    0.000000    0.000000   -0.140744
    5.400000    1.153336    1.550642    1.999822    0.000000    0.000000   -0.248971
    5.500000    1.138463    1.285229    1.255360    0.000000    0.000000   -0.139182
    5.600000    1.210131    1.394146    1.511576    0.000000    0.000000   -0.308721
    5.700000    1.208944    1.191490    1.123035    0.000000    0.000000   -0.384786
    5.800000    1.682895    1.823570    1.866718    0.000000    0.000000   -0.227309
    5.900000    1.946524    1.684454    2.140151    0.000000    0.000000   -0.487782
    6.000000    2.040621    2.242040    1.975581    0.000000    0.000000   -0.438989
    6.100000    2.749075    2.629614    2.496465    0.000000    0.000000   -0.094004
    6.200000    4.026417    3.239386    3.301963    0.000000    0.000000   -0.290030
    6.300000    3.884526    3.718240    3.683015    0.000000    0.000000   -0.076923
    6.400000    5.506667    4.438656    3.923202    0.000000    0.000000   -0.038317
    6.500000    5.113444    4.676834    4.696000    0.000000    0.000000    0.079829
    6.600000    6.365436    5.225383    5.685125    0.000000    0.000000    0.169752
    6.700000    6.662763    6.097634    6.069039    0.000000    0.000000   -0.363418
    6.800000    8.058579    7.130641    8.254788    0.000000    0.000000   -0.839307
    6.900000    7.055712    6.953057    7.475186    0.000000    0.000000   -0.033239
    7.000000    7.819207    8.014051    9.511622    0.000000    0.000000   -0.203537
    7.100000    7.938253    9.014706    9.245128    0.000000    0.000000    0.740245
    7.200000    7.389130    7.363503    8.877202    0.000000    0.000000    0.919876
    7.300000    6.218699    7.441125    8.965032    0.000000    0.000000    0.435119
    7.400000    6.169656    6.820765    7.588859    0.000000    0.000000    0.408628
    7.500000    5.060060    6.098884    5.900807    0.000000    0.000000    0.257172
    7.600000    5.065508    5.898815    6.008100    0.000000    0.000000    0.013460
    7.700000    4.793883    5.999951    5.270935    0.000000    0.000000    0.066810
    7.800000    4.841455    6.043165    5.224229    0.000000    0.000000    0.196292
    7.900000    4.689675    6.086791    5.105113    0.000000    0.000000    0.045722
    8.000000    4.461825    5.609631    4.651233    0.000000    0.000000    0.154691
    8.100000    4.497595    6.029267    4.375794    0.000000    0.000000    0.237529
    8.200000    4.683145    6.165106    4.628821    0.000000    0.000000   -0.017142
    8.300000    5.063408    6.860787    4.770338    0.000000    0.000000    0.289137
    8.400000    4.458072    5.538660    4.094234    0.000000    0.000000    0.261821
    8.500000    4.308585    5.204888    4.287777    0.000000    0.000000    0.564220
    8.600000    4.810331    5.849500    4.882756    0.000000    0.000000    0.669312
    8.700000    4.428453    4.963135    4.587669    0.000000    0.000000    0.511991
    8.800000    4.565934    4.532272    4.607464    0.000000    0.000000    0.370098
    8.900000    4.459506    4.739288    4.457939    0.000000    0.000000    0.426293
    9.000000    4.000513    3.720011    4.039468    0.000000    0.000000    0.339245
    9.100000    3.905566    3.468335    3.925600    0.000000    0.000000    0.182814
    9.200000    3.994169    3.647921    3.951185    0.000000    0.000000    0.153356
    9.300000    3.615559    3.463226    3.482228    0.000000    0.000000    0.103754
    9.400000    3.592821    3.266005    3.819482    0.000000    0.000000   -0.355119
    9.500000    3.480680    2.978913    3.562379    0.000000    0.000000   -0.201322
    9.600000    3.048049    3.069373    3.564654    0.000000    0.000000   -0.153047
    9.700000    2.729382    3.062111    3.410215    0.000000    0.000000   -0.172298
    9.800000    2.735790    2.738389    3.420293    0.000000    0.000000   -0.079612
    9.900000    3.237809    3.149729    3.769109    0.000000    0.000000   -0.104105
   10.000000    3.122822    3.123694    3.663262    0.000000    0.000000   -0.175748
   10.100000    3.084770    2.933710    3.584525    0.000000    0.000000   -0.151857
   10.200000    3.475258    3.203309    3.539093    0.000000    0.000000   -0.137901
   10.300000    2.935995    3.250471    3.137986    0.000000    0.000000   -0.094707
   10.400000    3.247066    3.247278    3.691250    0.000000    0.000000   -0.076371
   10.500000    3.320095    3.688052    3.917910    0.000000    0.000000   -0.217226
   10.600000    3.294221    3.388823    3.598992    0.000000    0.000000   -0.361336
   10.700000    3.097684    3.284207    3.198604    0.000000    0.000000   -0.339042
   10.800000    3.090170    3.046358    2.836135    0.000000    0.000000   -0.132940
   10.900000    2.956026    2.975691    2.768455    0.000000    0.000000   -0.114262
   11.000000    2.998131    2.874566    2.797178    0.000000    0.000000   -0.179048
   11.100000    2.848521    2.885384    2.651931    0.000000    0.000000   -0.171068
   11.200000    2.965288    2.697658    2.597206    0.000000    0.000000   -0.119525
   11.300000    2.851407    2.551176    2.646165    0.000000    0.000000   -0.070895
   11.400000    2.298252    2.177227    2.294923    0.000000    0.000000   -0.071072
   11.500000    2.732441    2.398903    2.469737    0.000000    0.000000   -0.057700
   11.600000    2.452653    2.256154    2.388256    0.000000    0.000000   -0.058427
   11.700000    2.405867    2.104308    2.371547    0.000000    0.000000   -0.058931
   11.800000    2.404151    2.091268    2.220449    0.000000    0.000000    0.106097
   11.900000    2.328745    2.172660    2.401270    0.000000    0.000000    0.080558
   12.000000    2.406122    2.386424    2.632887    0.000000    0.000000   -0.077213
   12.100000    2.289285    2.346743    2.469406    0.000000    0.000000    0.079547
   12.200000    2.516149    2.357314    2.520767    0.000000    0.000000    0.128091
   12.300000    2.351972    2.320490    2.483278    0.000000    0.000000    0.056915
   12.400000    2.388914    2.343129    2.464852    0.000000    0.000000   -0.008681
   12.500000    2.253144    2.184983    2.267288    0.000000    0.000000    0.062553
   12.600000    2.438405    2.331855    2.193603    0.000000    0.000000    0.021806
   12.700000    2.248037    2.334410    2.123955    0.000000    0.000000    0.032624
   13.000000    2.161629    2.159639    2.054214    0.000000    0.000000    0.031279
   13.500000    1.868502    1.716527    1.727020    0.000000    0.000000    0.068834
   14.000000    1.739487    1.665042    1.547891    0.000000    0.000000   -0.042276
   14.500000    1.314854    1.353451    1.264401    0.000000    0.000000   -0.067431
   15.000000    1.147328    1.220631    1.055682    0.000000    0.000000   -0.037261
   15.500000    1.062581    1.078205    0.950539    0.000000    0.000000    0.022625
   16.000000    0.939497    0.945143    0.810057    0.000000    0.000000   -0.010817
   16.500000    0.865944    0.807562    0.782576    0.000000    0.000000   -0.002083
   17.000000    2.167678    1.995233    1.321503    0.000000    0.000000   -0.174505
   17.500000    1.737918    1.437112    1.737420    0.000000    0.000000   -0.170968
   18.000000    1.878860    1.548689    2.131936    0.000000    0.000000    0.040669
   18.500000    1.415021    1.402822    1.245738    0.000000    0.000000   -0.058092
   19.000000    0.889217    0.777834    0.821347    0.000000    0.000000    0.046370
   19.500000    0.720413    0.770343    0.758071    0.000000    0.000000    0.024454
   20.000000    0.672670    0.655698    0.678604    0.000000    0.000000    0.000777
   20.500000    0.591650    0.611361    0.555294    0.000000    0.000000    0.025235
   21.000000    0.628114    0.620604    0.653881    0.000000    0.000000    0.022366
   21.500000    0.642685    0.587556    0.665696    0.000000    0.000000   -0.023313
   22.000000    0.666763    0.583308    0.587035    0.000000    0.000000    0.022792
   22.500000    0.491323    0.583426    0.509657    0.000000    0.000000   -0.011185
   23.000000    0.540509    0.625707    0.652357    0.000000    0.000000   -0.013920
   23.500000    0.840304    0.610445    0.607060    0.000000    0.000000   -0.080066
   24.000000    0.880845    0.794532    1.228662    0.000000    0.000000    0.047343
   24.500000    0.655893    0.851225    0.798932    0.000000    0.000000   -0.077123
```

Every transition under 30 eV was moved up by the 0.051 eV that brings the gap to HSE06's, with its dipole kept, and ε₁ was found again. That takes the mean static permittivity from 3.95 to 3.93, with principal values from 3.88 to 3.97.

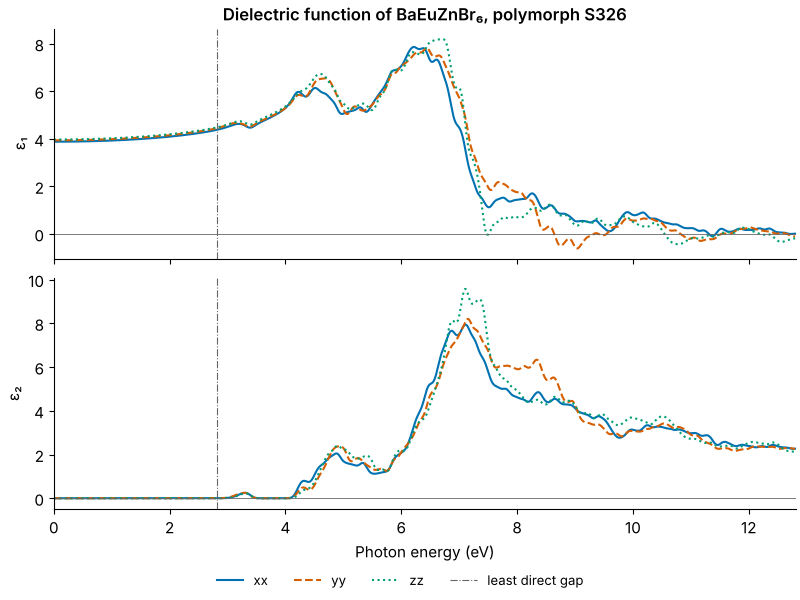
The real (top) and imaginary (bottom) diagonal parts of the dielectric tensor from independent transitions in r²SCAN+rVV10+U, moved up by 0.05 eV to HSE06's gap, smoothed by 0.05 eV.

The table gives the tensor that results, in the axes above, each value as a mean over 0.02 eV. The complex index is n + ik = √ε, the absorption coefficient is α = 4πk/λ, and the reflectance face on is |(√ε − 1)/(√ε + 1)|². In the table n, k and α are those of the mean of the tensor's diagonal, and R is the mean over its three principal polarisations.

| Energy (eV) | ε₁ xx | ε₁ yy | ε₁ zz | ε₁ xz | ε₂ xx | ε₂ yy | ε₂ zz | ε₂ xz | n | k | α (1/µm) | R (%) |
| --- | --- | --- | --- | --- | --- | --- | --- | --- | --- | --- | --- | --- |
| 0.0 | 3.88 | 3.94 | 3.97 | -0.01 | 0.00 | 0.00 | 0.00 | 0.00 | 1.982 | 0.000 | 0.00 | 10.8 |
| 0.5 | 3.89 | 3.95 | 3.98 | -0.01 | 0.00 | 0.00 | 0.00 | 0.00 | 1.985 | 0.000 | 0.00 | 10.9 |
| 1.0 | 3.93 | 3.99 | 4.02 | -0.01 | 0.00 | 0.00 | 0.00 | 0.00 | 1.995 | 0.000 | 0.00 | 11.0 |
| 1.5 | 3.99 | 4.05 | 4.09 | -0.02 | 0.00 | 0.00 | 0.00 | 0.00 | 2.011 | 0.000 | 0.00 | 11.3 |
| 1.9 | 4.07 | 4.13 | 4.17 | -0.02 | 0.00 | 0.00 | 0.00 | 0.00 | 2.030 | 0.000 | 0.00 | 11.6 |
| 2.0 | 4.09 | 4.15 | 4.19 | -0.02 | 0.00 | 0.00 | 0.00 | 0.00 | 2.036 | 0.000 | 0.00 | 11.6 |
| 2.1 | 4.12 | 4.18 | 4.22 | -0.02 | 0.00 | 0.00 | 0.00 | 0.00 | 2.042 | 0.000 | 0.00 | 11.7 |
| 2.2 | 4.14 | 4.21 | 4.24 | -0.02 | 0.00 | 0.00 | 0.00 | 0.00 | 2.049 | 0.000 | 0.00 | 11.8 |
| 2.3 | 4.17 | 4.24 | 4.27 | -0.02 | 0.00 | 0.00 | 0.00 | 0.00 | 2.056 | 0.000 | 0.00 | 11.9 |
| 2.4 | 4.20 | 4.27 | 4.31 | -0.02 | 0.00 | 0.00 | 0.00 | 0.00 | 2.064 | 0.000 | 0.00 | 12.1 |
| 2.5 | 4.24 | 4.30 | 4.34 | -0.02 | 0.00 | 0.00 | 0.00 | 0.00 | 2.072 | 0.000 | 0.00 | 12.2 |
| 2.6 | 4.28 | 4.34 | 4.38 | -0.02 | 0.00 | 0.00 | 0.00 | 0.00 | 2.082 | 0.000 | 0.00 | 12.3 |
| 2.7 | 4.32 | 4.39 | 4.42 | -0.03 | 0.00 | 0.00 | 0.00 | 0.00 | 2.092 | 0.000 | 0.00 | 12.5 |
| 2.8 | 4.37 | 4.44 | 4.47 | -0.03 | 0.00 | 0.00 | 0.00 | 0.00 | 2.104 | 0.000 | 0.00 | 12.6 |
| 2.9 | 4.43 | 4.50 | 4.53 | -0.03 | 0.00 | 0.00 | 0.00 | 0.00 | 2.118 | 0.001 | 0.02 | 12.9 |
| 3.0 | 4.50 | 4.58 | 4.60 | -0.04 | 0.01 | 0.02 | 0.01 | 0.00 | 2.135 | 0.003 | 0.10 | 13.1 |
| 3.1 | 4.59 | 4.68 | 4.69 | -0.04 | 0.06 | 0.10 | 0.04 | -0.01 | 2.157 | 0.015 | 0.48 | 13.4 |
| 3.2 | 4.64 | 4.64 | 4.75 | -0.04 | 0.17 | 0.21 | 0.15 | -0.01 | 2.163 | 0.041 | 1.32 | 13.5 |
| 3.3 | 4.57 | 4.61 | 4.70 | -0.04 | 0.29 | 0.31 | 0.26 | -0.05 | 2.153 | 0.066 | 2.21 | 13.4 |
| 3.4 | 4.41 | 4.46 | 4.55 | -0.01 | 0.12 | 0.09 | 0.12 | -0.02 | 2.115 | 0.026 | 0.90 | 12.8 |
| 3.5 | 4.61 | 4.66 | 4.73 | -0.02 | 0.00 | 0.00 | 0.00 | 0.00 | 2.161 | 0.000 | 0.00 | 13.5 |
| 3.6 | 4.73 | 4.78 | 4.85 | -0.03 | 0.00 | 0.00 | 0.00 | 0.00 | 2.188 | 0.000 | 0.00 | 13.9 |
| 3.7 | 4.85 | 4.89 | 4.96 | -0.04 | 0.00 | 0.00 | 0.00 | 0.00 | 2.213 | 0.000 | 0.00 | 14.2 |
| 3.8 | 4.97 | 5.00 | 5.07 | -0.04 | 0.00 | 0.00 | 0.00 | 0.00 | 2.239 | 0.000 | 0.00 | 14.6 |
| 3.9 | 5.11 | 5.13 | 5.20 | -0.05 | 0.00 | 0.00 | 0.00 | 0.00 | 2.269 | 0.000 | 0.00 | 15.1 |
| 4.0 | 5.29 | 5.29 | 5.36 | -0.07 | 0.00 | 0.00 | 0.00 | 0.00 | 2.304 | 0.000 | 0.00 | 15.6 |
| 4.1 | 5.56 | 5.50 | 5.56 | -0.09 | 0.00 | 0.00 | 0.00 | 0.00 | 2.354 | 0.000 | 0.00 | 16.3 |
| 4.2 | 6.08 | 5.90 | 5.90 | -0.13 | 0.37 | 0.22 | 0.09 | -0.05 | 2.442 | 0.046 | 1.97 | 17.6 |
| 4.3 | 5.79 | 5.77 | 6.05 | -0.11 | 0.90 | 0.60 | 0.39 | -0.09 | 2.427 | 0.130 | 5.66 | 17.5 |
| 4.4 | 5.74 | 5.82 | 6.18 | -0.12 | 0.68 | 0.33 | 0.42 | -0.12 | 2.434 | 0.098 | 4.38 | 17.5 |
| 4.5 | 6.25 | 6.39 | 6.60 | -0.11 | 1.09 | 0.59 | 0.72 | -0.20 | 2.537 | 0.157 | 7.18 | 19.1 |
| 4.6 | 5.95 | 6.52 | 6.76 | 0.01 | 1.59 | 1.23 | 1.35 | -0.23 | 2.546 | 0.273 | 12.72 | 19.5 |
| 4.7 | 5.97 | 6.62 | 6.68 | 0.02 | 1.72 | 1.53 | 1.93 | -0.32 | 2.557 | 0.338 | 16.12 | 19.9 |
| 4.8 | 5.57 | 6.35 | 6.16 | 0.37 | 1.89 | 2.16 | 2.05 | -0.19 | 2.489 | 0.409 | 19.88 | 19.3 |
| 4.9 | 5.23 | 5.79 | 5.84 | 0.28 | 2.24 | 2.38 | 2.57 | -0.06 | 2.421 | 0.495 | 24.56 | 18.9 |
| 5.0 | 5.18 | 5.36 | 5.70 | 0.33 | 1.57 | 2.57 | 2.04 | 0.15 | 2.367 | 0.436 | 22.07 | 17.9 |
| 5.1 | 5.18 | 5.04 | 5.15 | 0.14 | 1.56 | 1.57 | 2.08 | 0.29 | 2.296 | 0.378 | 19.54 | 16.6 |
| 5.2 | 5.19 | 5.54 | 5.43 | -0.22 | 1.48 | 1.73 | 1.89 | 0.48 | 2.349 | 0.361 | 19.03 | 17.3 |
| 5.3 | 5.53 | 5.26 | 5.58 | -0.44 | 1.53 | 1.87 | 1.79 | 0.08 | 2.365 | 0.366 | 19.65 | 17.4 |
| 5.4 | 4.92 | 5.33 | 5.46 | -0.34 | 1.34 | 1.47 | 1.98 | -0.21 | 2.314 | 0.345 | 18.90 | 16.6 |
| 5.5 | 5.46 | 5.43 | 5.06 | -0.11 | 1.07 | 1.29 | 1.75 | -0.26 | 2.325 | 0.294 | 16.39 | 16.6 |
| 5.6 | 5.86 | 5.91 | 5.79 | -0.23 | 1.13 | 1.30 | 1.13 | -0.19 | 2.432 | 0.244 | 13.82 | 17.8 |
| 5.7 | 6.14 | 5.95 | 5.86 | -0.14 | 1.18 | 1.34 | 1.33 | -0.38 | 2.460 | 0.260 | 15.04 | 18.3 |
| 5.8 | 6.76 | 6.75 | 6.80 | 0.04 | 1.18 | 1.04 | 1.08 | -0.33 | 2.610 | 0.211 | 12.41 | 20.2 |
| 5.9 | 6.78 | 6.52 | 6.82 | -0.12 | 1.85 | 1.77 | 1.98 | -0.34 | 2.613 | 0.357 | 21.35 | 20.7 |
| 6.0 | 7.11 | 7.27 | 6.77 | 0.13 | 2.18 | 2.28 | 2.41 | -0.56 | 2.690 | 0.425 | 25.86 | 22.1 |
| 6.1 | 7.69 | 7.44 | 7.45 | 0.44 | 2.30 | 2.41 | 2.19 | -0.39 | 2.775 | 0.415 | 25.64 | 23.1 |
| 6.2 | 8.02 | 7.57 | 7.73 | 0.24 | 3.06 | 2.68 | 3.13 | -0.02 | 2.836 | 0.521 | 32.75 | 24.3 |
| 6.3 | 7.71 | 7.71 | 7.64 | 0.27 | 3.80 | 3.37 | 3.42 | -0.06 | 2.841 | 0.621 | 39.64 | 24.9 |
| 6.4 | 7.96 | 7.76 | 7.59 | 0.24 | 4.42 | 3.51 | 3.42 | -0.14 | 2.865 | 0.660 | 42.82 | 25.5 |
| 6.5 | 7.03 | 7.61 | 8.11 | 0.41 | 5.26 | 5.05 | 4.37 | 0.10 | 2.882 | 0.849 | 55.93 | 27.0 |
| 6.6 | 7.49 | 7.54 | 8.12 | 0.16 | 5.48 | 5.11 | 5.11 | 0.28 | 2.919 | 0.897 | 59.99 | 27.8 |
| 6.7 | 6.89 | 7.75 | 8.09 | -0.31 | 6.79 | 6.02 | 5.95 | -0.15 | 2.950 | 1.060 | 71.99 | 29.5 |
| 6.8 | 6.36 | 7.01 | 8.09 | 0.01 | 7.42 | 6.52 | 7.80 | -0.65 | 2.944 | 1.231 | 84.82 | 31.0 |
| 6.9 | 4.79 | 6.21 | 6.25 | 0.83 | 7.77 | 7.15 | 8.41 | -0.67 | 2.777 | 1.400 | 97.93 | 31.7 |
| 7.0 | 4.65 | 6.01 | 6.53 | 0.72 | 7.45 | 7.51 | 7.98 | -0.05 | 2.765 | 1.383 | 98.13 | 31.4 |
| 7.1 | 3.87 | 5.36 | 4.77 | 1.14 | 8.21 | 7.80 | 10.41 | 0.31 | 2.705 | 1.628 | 117.15 | 34.0 |
| 7.2 | 2.44 | 3.36 | 3.36 | 0.51 | 7.40 | 7.99 | 8.57 | 0.91 | 2.408 | 1.658 | 121.02 | 32.9 |
| 7.3 | 1.62 | 3.24 | 2.70 | -0.07 | 7.34 | 8.05 | 9.16 | 0.47 | 2.354 | 1.738 | 128.60 | 34.0 |
| 7.4 | 1.64 | 2.43 | 1.22 | -0.02 | 6.61 | 7.12 | 9.65 | 0.51 | 2.208 | 1.764 | 132.33 | 33.8 |
| 7.5 | 1.03 | 1.98 | -0.09 | -0.12 | 5.90 | 7.05 | 6.88 | 0.36 | 1.956 | 1.689 | 128.42 | 32.7 |
| 7.6 | 1.44 | 1.96 | 0.62 | -0.24 | 5.22 | 5.90 | 6.23 | 0.19 | 1.907 | 1.516 | 116.74 | 29.1 |
| 7.7 | 1.42 | 2.21 | 0.47 | 0.04 | 5.11 | 6.14 | 5.59 | -0.05 | 1.890 | 1.485 | 115.88 | 28.6 |
| 7.8 | 1.63 | 2.19 | 0.74 | 0.12 | 5.22 | 6.02 | 5.60 | 0.06 | 1.915 | 1.466 | 115.89 | 28.2 |
| 7.9 | 1.38 | 1.74 | 0.66 | -0.05 | 4.70 | 5.97 | 5.05 | 0.20 | 1.823 | 1.437 | 115.06 | 27.4 |
| 8.0 | 1.40 | 1.59 | 0.68 | 0.09 | 4.66 | 5.91 | 5.02 | 0.06 | 1.812 | 1.434 | 116.30 | 27.3 |
| 8.1 | 1.55 | 1.81 | 0.71 | 0.08 | 4.58 | 6.23 | 4.67 | 0.22 | 1.830 | 1.411 | 115.83 | 26.8 |
| 8.2 | 1.55 | 1.43 | 1.03 | -0.08 | 4.13 | 5.72 | 4.21 | -0.02 | 1.762 | 1.330 | 110.54 | 24.9 |
| 8.3 | 1.61 | 1.35 | 1.07 | 0.23 | 4.65 | 6.13 | 4.29 | 0.09 | 1.809 | 1.389 | 116.86 | 26.2 |
| 8.4 | 1.08 | 0.09 | 0.88 | 0.21 | 4.96 | 6.16 | 4.55 | 0.20 | 1.725 | 1.514 | 128.94 | 28.9 |
| 8.5 | 1.12 | 0.20 | 1.26 | 0.34 | 4.32 | 5.36 | 4.29 | 0.33 | 1.673 | 1.393 | 119.97 | 26.4 |
| 8.6 | 1.36 | 0.42 | 1.41 | 0.11 | 4.43 | 5.60 | 4.57 | 0.60 | 1.739 | 1.400 | 122.04 | 26.4 |
| 8.7 | 0.78 | -0.51 | 0.82 | -0.23 | 4.40 | 5.23 | 4.50 | 0.59 | 1.595 | 1.476 | 130.17 | 28.4 |
| 8.8 | 0.91 | -0.45 | 0.82 | -0.31 | 4.14 | 4.33 | 4.15 | 0.34 | 1.525 | 1.379 | 122.98 | 26.6 |
| 8.9 | 0.80 | -0.10 | 0.57 | -0.28 | 4.13 | 4.23 | 4.48 | 0.39 | 1.537 | 1.392 | 125.61 | 26.7 |
| 9.0 | 0.40 | -0.81 | 0.27 | -0.38 | 4.05 | 4.41 | 4.24 | 0.15 | 1.447 | 1.463 | 133.42 | 29.0 |
| 9.1 | 0.56 | -0.45 | 0.45 | -0.47 | 3.82 | 3.55 | 3.69 | 0.31 | 1.393 | 1.324 | 122.09 | 25.9 |
| 9.2 | 0.55 | -0.07 | 0.60 | -0.45 | 3.72 | 3.32 | 3.96 | 0.11 | 1.422 | 1.290 | 120.26 | 24.8 |
| 9.3 | 0.29 | -0.16 | 0.33 | -0.48 | 3.53 | 3.24 | 3.73 | 0.13 | 1.352 | 1.294 | 121.94 | 25.2 |
| 9.4 | 0.44 | 0.01 | 0.80 | -0.65 | 3.96 | 3.48 | 3.83 | -0.34 | 1.448 | 1.297 | 123.57 | 25.2 |
| 9.5 | 0.33 | -0.04 | 0.39 | -0.21 | 3.72 | 3.25 | 3.98 | -0.42 | 1.393 | 1.310 | 126.18 | 25.3 |
| 9.6 | 0.06 | 0.17 | 0.46 | -0.16 | 3.26 | 2.79 | 3.57 | -0.21 | 1.312 | 1.221 | 118.83 | 23.4 |
| 9.7 | 0.25 | 0.29 | 0.38 | -0.17 | 2.85 | 3.00 | 3.31 | -0.03 | 1.299 | 1.175 | 115.51 | 22.1 |
| 9.8 | 0.77 | 0.40 | 0.79 | -0.14 | 2.78 | 2.68 | 3.33 | -0.18 | 1.352 | 1.084 | 107.67 | 19.5 |
| 9.9 | 1.07 | 0.75 | 0.81 | -0.16 | 2.97 | 3.07 | 3.60 | -0.12 | 1.451 | 1.108 | 111.19 | 19.8 |
| 10.0 | 0.72 | 0.52 | 0.45 | -0.14 | 3.10 | 2.99 | 3.64 | -0.05 | 1.388 | 1.167 | 118.31 | 21.4 |
| 10.1 | 0.79 | 0.54 | 0.37 | -0.13 | 3.07 | 3.09 | 3.66 | -0.16 | 1.395 | 1.174 | 120.21 | 21.5 |
| 10.2 | 1.03 | 0.78 | 0.34 | -0.12 | 3.27 | 3.18 | 3.44 | -0.13 | 1.430 | 1.152 | 119.13 | 21.0 |
| 10.3 | 0.62 | 0.72 | 0.31 | -0.11 | 3.31 | 3.08 | 3.32 | -0.22 | 1.385 | 1.170 | 122.10 | 21.5 |
| 10.4 | 0.67 | 0.37 | 0.49 | -0.08 | 3.42 | 3.31 | 3.76 | 0.03 | 1.422 | 1.229 | 129.54 | 22.9 |
| 10.5 | 0.51 | 0.48 | 0.20 | -0.24 | 3.28 | 3.43 | 3.77 | -0.11 | 1.400 | 1.249 | 132.89 | 23.5 |
| 10.6 | 0.49 | 0.21 | -0.19 | -0.23 | 3.13 | 3.32 | 3.58 | -0.34 | 1.326 | 1.261 | 135.49 | 24.2 |
| 10.7 | 0.31 | 0.09 | -0.53 | -0.03 | 3.04 | 3.07 | 3.28 | -0.42 | 1.242 | 1.259 | 136.55 | 24.8 |
| 10.8 | 0.32 | -0.04 | -0.47 | 0.18 | 3.26 | 3.41 | 3.12 | -0.31 | 1.266 | 1.290 | 141.22 | 25.6 |
| 10.9 | 0.21 | -0.08 | -0.32 | 0.09 | 3.07 | 3.26 | 2.77 | -0.18 | 1.220 | 1.244 | 137.44 | 24.7 |
| 11.0 | 0.24 | -0.19 | -0.18 | 0.06 | 2.95 | 2.81 | 2.66 | -0.14 | 1.175 | 1.194 | 133.16 | 23.8 |
| 11.1 | 0.16 | -0.11 | -0.18 | 0.10 | 3.07 | 2.97 | 2.76 | -0.13 | 1.203 | 1.219 | 137.17 | 24.1 |
| 11.2 | 0.22 | -0.27 | -0.16 | 0.11 | 2.79 | 2.55 | 2.52 | -0.16 | 1.128 | 1.160 | 131.68 | 23.3 |
| 11.3 | 0.05 | -0.22 | -0.03 | 0.14 | 2.90 | 2.45 | 2.47 | -0.08 | 1.128 | 1.156 | 132.36 | 23.1 |
| 11.4 | -0.16 | -0.27 | -0.21 | 0.13 | 2.51 | 2.36 | 2.52 | -0.03 | 1.063 | 1.158 | 133.82 | 24.1 |
| 11.5 | 0.33 | 0.04 | 0.08 | 0.13 | 2.46 | 2.25 | 2.35 | -0.06 | 1.120 | 1.051 | 122.52 | 20.1 |
| 11.6 | 0.11 | 0.04 | 0.05 | 0.09 | 2.64 | 2.30 | 2.40 | 0.01 | 1.122 | 1.090 | 128.14 | 21.2 |
| 11.7 | 0.08 | -0.05 | 0.01 | 0.11 | 2.47 | 2.21 | 2.44 | -0.09 | 1.091 | 1.087 | 128.89 | 21.4 |
| 11.8 | 0.27 | 0.22 | 0.13 | 0.22 | 2.33 | 2.21 | 2.16 | -0.02 | 1.107 | 1.009 | 120.71 | 19.0 |
| 11.9 | 0.17 | 0.24 | 0.29 | 0.06 | 2.51 | 2.33 | 2.54 | 0.21 | 1.163 | 1.058 | 127.64 | 19.8 |
| 12.0 | 0.20 | 0.31 | 0.27 | -0.01 | 2.42 | 2.26 | 2.58 | -0.08 | 1.160 | 1.043 | 126.86 | 19.3 |
| 12.1 | 0.17 | 0.22 | 0.08 | 0.15 | 2.30 | 2.37 | 2.56 | -0.01 | 1.134 | 1.063 | 130.37 | 20.2 |
| 12.2 | 0.32 | 0.16 | -0.01 | 0.10 | 2.40 | 2.34 | 2.58 | 0.10 | 1.140 | 1.070 | 132.30 | 20.4 |
| 12.3 | 0.12 | 0.07 | -0.08 | 0.01 | 2.22 | 2.30 | 2.40 | 0.03 | 1.082 | 1.066 | 132.85 | 20.9 |
| 12.4 | 0.18 | 0.10 | -0.06 | 0.00 | 2.51 | 2.35 | 2.60 | 0.07 | 1.131 | 1.099 | 138.08 | 21.3 |
| 12.5 | 0.06 | -0.04 | -0.32 | 0.01 | 2.37 | 2.24 | 2.54 | 0.06 | 1.069 | 1.115 | 141.24 | 22.6 |
| 12.6 | 0.04 | 0.03 | -0.38 | -0.06 | 2.29 | 2.30 | 2.23 | 0.03 | 1.041 | 1.090 | 139.18 | 22.4 |
| 12.7 | -0.06 | -0.04 | -0.26 | -0.01 | 2.28 | 2.31 | 2.17 | -0.04 | 1.034 | 1.091 | 140.37 | 22.4 |
| 12.8 | 0.01 | -0.13 | -0.17 | -0.01 | 2.29 | 2.23 | 2.15 | -0.02 | 1.032 | 1.077 | 139.77 | 22.0 |
| 13.0 | 0.02 | -0.12 | -0.22 | 0.03 | 2.15 | 2.08 | 2.12 | 0.08 | 1.004 | 1.054 | 138.90 | 21.7 |
| 13.5 | -0.08 | -0.10 | -0.32 | -0.03 | 1.97 | 1.79 | 1.84 | 0.12 | 0.925 | 1.010 | 138.14 | 21.7 |
| 14.0 | -0.27 | -0.15 | -0.33 | -0.05 | 1.75 | 1.70 | 1.53 | -0.02 | 0.845 | 0.981 | 139.24 | 22.7 |
| 14.5 | -0.17 | -0.14 | -0.19 | 0.00 | 1.36 | 1.44 | 1.28 | -0.09 | 0.775 | 0.877 | 128.85 | 21.0 |
| 15.0 | -0.02 | 0.06 | -0.05 | -0.02 | 1.19 | 1.20 | 1.04 | -0.02 | 0.755 | 0.759 | 115.42 | 17.5 |
| 15.5 | 0.28 | 0.12 | 0.17 | 0.02 | 1.00 | 1.11 | 0.93 | 0.02 | 0.783 | 0.648 | 101.82 | 13.0 |
| 16.0 | 0.27 | 0.17 | 0.23 | 0.00 | 1.02 | 0.98 | 0.86 | -0.02 | 0.777 | 0.614 | 99.60 | 12.1 |
| 16.5 | 0.63 | 0.56 | 0.63 | -0.05 | 0.88 | 0.82 | 0.79 | 0.02 | 0.903 | 0.459 | 76.82 | 5.8 |
| 17.0 | 1.40 | 1.11 | 1.18 | -0.10 | 1.99 | 1.70 | 1.28 | -0.10 | 1.284 | 0.646 | 111.25 | 8.8 |
| 17.5 | 0.25 | 0.19 | 0.32 | 0.13 | 1.77 | 1.63 | 1.83 | -0.16 | 1.004 | 0.869 | 154.11 | 15.8 |
| 18.0 | 0.03 | 0.07 | 0.25 | 0.00 | 1.50 | 1.31 | 1.33 | 0.16 | 0.866 | 0.797 | 145.32 | 15.9 |
| 18.5 | -0.32 | -0.23 | -0.49 | 0.05 | 1.32 | 1.41 | 1.23 | -0.08 | 0.714 | 0.925 | 173.41 | 24.8 |
| 19.0 | -0.24 | -0.30 | -0.28 | 0.03 | 0.83 | 0.95 | 0.82 | 0.01 | 0.563 | 0.769 | 148.08 | 25.8 |
| 19.5 | -0.12 | -0.03 | -0.01 | 0.00 | 0.71 | 0.75 | 0.73 | 0.01 | 0.581 | 0.626 | 123.77 | 19.7 |
| 20.0 | 0.05 | 0.04 | 0.07 | -0.01 | 0.64 | 0.68 | 0.67 | 0.02 | 0.599 | 0.554 | 112.32 | 16.3 |
| 20.5 | 0.18 | 0.14 | 0.13 | 0.02 | 0.56 | 0.62 | 0.58 | 0.01 | 0.614 | 0.479 | 99.59 | 13.4 |
| 21.0 | 0.32 | 0.31 | 0.34 | 0.01 | 0.58 | 0.57 | 0.59 | 0.02 | 0.702 | 0.412 | 87.78 | 8.5 |
| 21.5 | 0.29 | 0.27 | 0.29 | -0.03 | 0.67 | 0.61 | 0.69 | 0.03 | 0.706 | 0.465 | 101.23 | 9.7 |
| 22.0 | 0.17 | 0.29 | 0.23 | 0.02 | 0.65 | 0.54 | 0.53 | -0.01 | 0.652 | 0.440 | 98.02 | 10.8 |
| 22.5 | 0.27 | 0.33 | 0.36 | 0.01 | 0.52 | 0.64 | 0.55 | 0.00 | 0.697 | 0.409 | 93.16 | 8.6 |
| 23.0 | 0.46 | 0.42 | 0.39 | -0.07 | 0.58 | 0.72 | 0.72 | 0.05 | 0.779 | 0.432 | 100.79 | 7.1 |
| 23.5 | 0.04 | 0.21 | 0.35 | -0.03 | 1.18 | 0.65 | 0.68 | -0.03 | 0.730 | 0.574 | 136.71 | 12.0 |
| 24.0 | 0.24 | 0.29 | 0.39 | 0.00 | 0.74 | 0.69 | 1.08 | 0.09 | 0.774 | 0.542 | 131.81 | 10.3 |
| 24.5 | -0.03 | 0.18 | -0.06 | -0.08 | 0.54 | 0.66 | 0.61 | 0.01 | 0.565 | 0.536 | 133.16 | 18.0 |
| 25.0 | 0.08 | 0.13 | 0.05 | -0.01 | 0.45 | 0.62 | 0.48 | -0.03 | 0.553 | 0.467 | 118.38 | 16.2 |

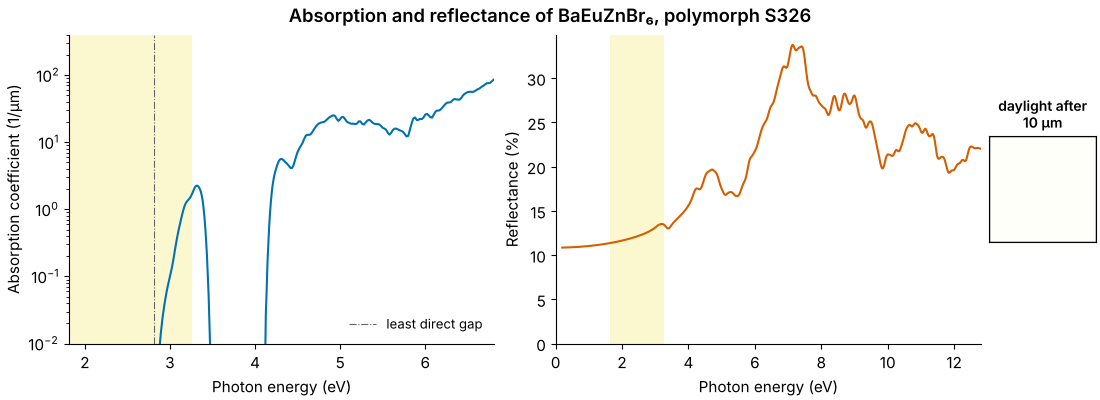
The absorption coefficient of the mean permittivity (left), and the reflectance face on as a mean over polarisations, smoothed by 0.05 eV (middle), moved up by 0.05 eV to HSE06's gap. Yellow marks the visible range. The square is the colour of daylight after 10 µm of the crystal, with no loss to reflection.

Daylight that has passed 10 µm of the crystal has the CIELAB coordinates L* 100, a* -2, b* 3, which is colourless. With no shift it has L* 100, a* -4, b* 7, which is pale yellow-green. Daylight and the eye are the CIE's standards, D65 and the observer of 1931. Excitons, which are left out, absorb below the gap, and so could colour it.

These are the most prominent peaks of the mean ε₂ between bands below 13 eV, after smoothing by 0.1 eV. The shares are those of the transitions within 0.25 eV of each, by the shells on which they start and end.

| Energy (eV) | ε₂ | Largest shares |
| --- | --- | --- |
| 3.28 | 0.19 | Eu f → Zn s 51% and Eu f → Br p 31% |
| 4.90 | 2.14 | Br p → Zn s 38%, Br p → Br p 23% and Eu f → Eu d 8% |
| 7.14 | 8.24 | Br p → Eu d 25%, Br p → Ba d 24% and Br p → Br p 14% |

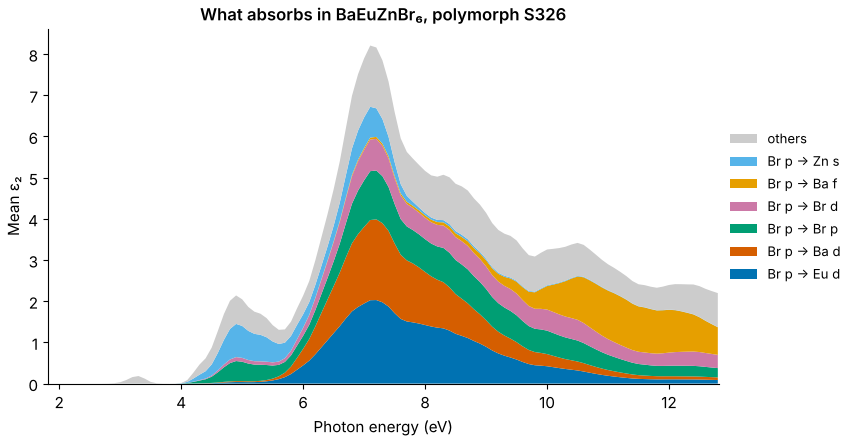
The mean ε₂, moved up by 0.05 eV to HSE06's gap, smoothed by 0.1 eV and split by the shells on which its transitions start and end. The shares are those at the coarser mesh's points, by the states' weights in the atoms' spheres.

#### Energy loss and films

A fast electron loses energy in proportion to −Im(1/ε), which peaks at a plasmon, where ε₁ passes through zero. A peak at which ε₁ stays far from zero comes from transitions between bands, and the main plasmon can lie above the range shown. Local fields, which are left out, move such peaks, and transitions above 30 eV count here only by their static part. The curve is highest near the end of its range, and isn't reliable there, since local fields can damp such a rise strongly and the calculated bands are running out.

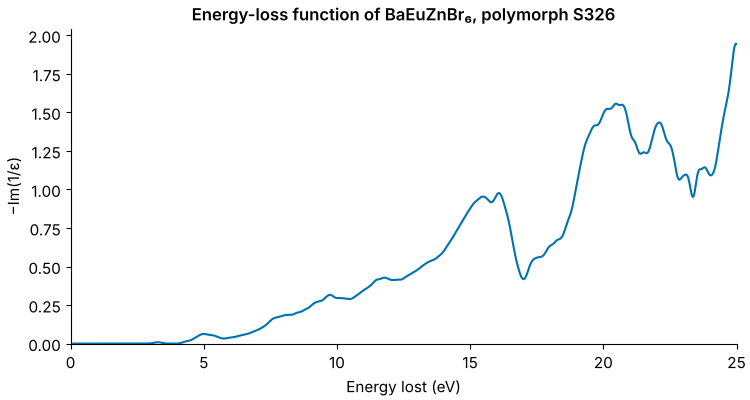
The loss function of the mean permittivity, as fast electrons would see it at small angles, moved up by 0.05 eV to HSE06's gap, smoothed by 0.1 eV.

| Peak (eV) | −Im(1/ε) | ε₁ there | ε₂ there |
| --- | --- | --- | --- |
| 16.08 | 0.98 | 0.30 | 0.91 |
| 20.48 | 1.56 | 0.14 | 0.59 |
| 22.10 | 1.43 | 0.25 | 0.57 |

A free-standing film of thickness d passes the share |(1 − r²) e^(iδ) / (1 − r² e^(2iδ))|² of the light, with r = (√ε − 1)/(√ε + 1) and δ = 2π √ε d/λ. The table gives it in %, for the mean permittivity.

| Wavelength (nm) | 50 nm | 200 nm | 1000 nm |
| --- | --- | --- | --- |
| 193 | 5.5 | 0.0 | 0.0 |
| 248 | 26.2 | 0.9 | 0.0 |
| 355 | 61.0 | 59.3 | 86.0 |
| 405 | 58.2 | 85.3 | 49.7 |
| 486 | 62.4 | 71.5 | 61.6 |
| 589 | 67.9 | 65.4 | 97.6 |
| 656 | 71.3 | 78.6 | 84.6 |
| 1064 | 85.2 | 78.2 | 78.9 |
| 1550 | 92.1 | 64.4 | 65.4 |
| 2500 | 96.8 | 72.1 | 66.3 |

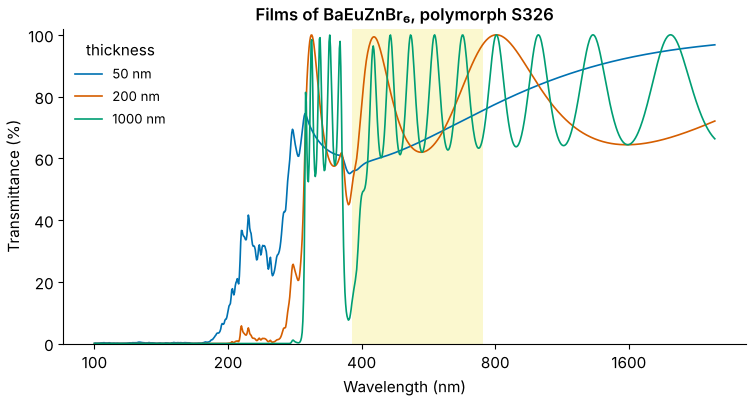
The transmittance of free-standing films of fine grains, with their interference fringes, moved up by 0.05 eV to HSE06's gap. Yellow marks the visible range.

#### Refractive index

Under the gap the principal indices are the roots of the tensor's eigenvalues, and the birefringence is the greatest less the least. The lattice's part, which lowers the index in the infrared, is left out.

| Wavelength (nm) | Least | Middle | Greatest | Mean | Birefringence |
| --- | --- | --- | --- | --- | --- |
| 486 | 2.062 | 2.079 | 2.089 | 2.077 | 0.027 |
| 589 | 2.028 | 2.044 | 2.054 | 2.042 | 0.026 |
| 656 | 2.016 | 2.031 | 2.041 | 2.030 | 0.026 |
| 1064 | 1.986 | 2.001 | 2.011 | 1.999 | 0.025 |
| 1550 | 1.977 | 1.992 | 2.001 | 1.990 | 0.024 |
| 2500 | 1.972 | 1.987 | 1.996 | 1.985 | 0.024 |
| 5000 | 1.970 | 1.985 | 1.994 | 1.983 | 0.024 |

The Abbe number is (n₅₈₉ − 1)/(n₄₈₆ − n₆₅₆) = 1.0424/0.04736 = 22. Infrared phonons and excitons, which are missing, would both lower it.

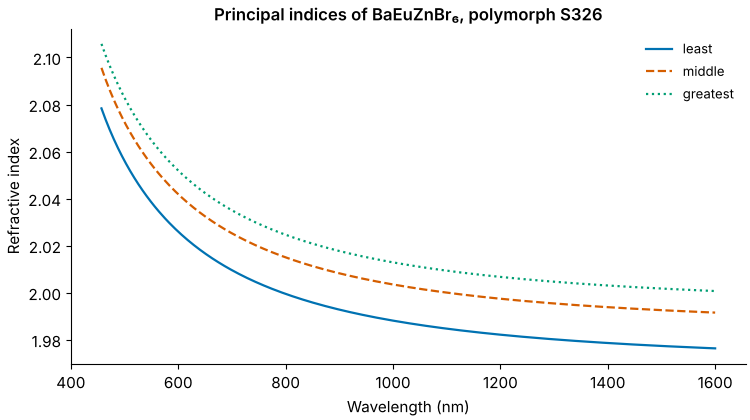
The three principal refractive indices where the crystal doesn't absorb by direct transitions, moved up by 0.05 eV to HSE06's gap. The lattice's part is left out.

Up to 2.11 eV the mean permittivity fits Sellmeier's form n² = 2.1674 + 1.7614 λ²/(λ² − 0.04196), with λ in µm, and misses by 5.0e-05 as a root mean square. From it come the group index, n − λ dn/dλ, and the dispersion of the group velocity, λ³/(2πc²) d²n/dλ². The lattice's part, which turns the dispersion negative in the infrared, is left out.

| Wavelength (nm) | Index | Group index | Dispersion (fs²/mm) |
| --- | --- | --- | --- |
| 589 | 2.042 | 2.177 | 491 |
| 656 | 2.030 | 2.133 | 408 |
| 1064 | 1.999 | 2.034 | 208 |
| 1550 | 1.990 | 2.006 | 135 |
| 2500 | 1.985 | 1.991 | 81 |

#### As a solar absorber

A film of thickness d with a mirror behind it absorbs the share 1 − exp(−2αd) of each energy in the standard spectrum AM1.5G (ASTM G173, 1000 W/m²), which gives its short-circuit current J. Its dark current is taken as the emission of a perfect absorber with its gap of 2.8077 eV, without spin–orbit coupling, at 300 K: J₀ = 2πq (kT)³ (x² + 2x + 2) exp(−x)/(h³c²) = 2.24e-41 mA/cm², with q the electron's charge and x the gap over kT. So a weak edge lowers the current, and isn't allowed to raise the open-circuit voltage, V = kT ln(J/J₀ + 1)/q. The efficiency is the greatest power on the diode's curve, J × V × the fill factor, over the sunlight's. All the sunlight above the gap would give 3.0 mA/cm² and 7.0%, which is Shockley and Queisser's limit. Defects, reflection and transport are left out.

| Thickness (nm) | J (mA/cm²) | Share of the light above the gap (%) | V (V) | Fill factor | Efficiency (%) |
| --- | --- | --- | --- | --- | --- |
| 50 | 0.12 | 4 | 2.364 | 0.940 | 0.3 |
| 100 | 0.22 | 7 | 2.381 | 0.941 | 0.5 |
| 200 | 0.39 | 13 | 2.395 | 0.941 | 0.9 |
| 500 | 0.71 | 23 | 2.411 | 0.941 | 1.6 |
| 1000 | 0.97 | 32 | 2.419 | 0.941 | 2.2 |
| 2000 | 1.21 | 40 | 2.425 | 0.941 | 2.8 |
| 5000 | 1.52 | 50 | 2.431 | 0.942 | 3.5 |

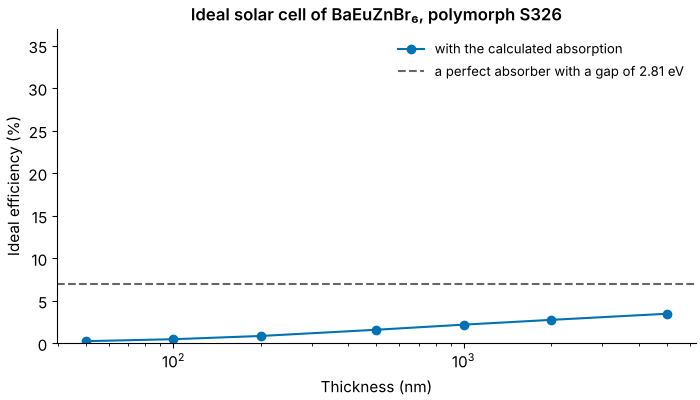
An ideal solar cell's efficiency against the film's thickness, with two passes of the light and a perfect absorber's dark current.

#### Error bars

Each value was found again from the coarser mesh's spectrum, and with the gap raised by its own error bar. Its error bar is the root of the sum of the two changes' squares. That covers the sampling of the Brillouin zone alone. The last column has each value with r²SCAN+rVV10+U's own gap. Neither covers excitons, local fields or the lattice's motion.

|  | Finer mesh | Coarser mesh | Gap raised by its error bar | ± | With no shift |
| --- | --- | --- | --- | --- | --- |
| Mean electronic permittivity after the shift | 3.929 | 3.945 | 3.928 | 0.016 | 3.947 |
| Least principal permittivity | 3.877 | 3.891 | 3.876 | 0.014 | 3.895 |
| Greatest principal permittivity | 3.973 | 3.991 | 3.971 | 0.019 | 3.991 |
| Mean index at 589 nm | 2.0424 | 2.0466 | 2.0420 | 0.0042 | 2.0484 |
| Birefringence at 589 nm without local fields | 0.0261 | 0.0274 | 0.0260 | 0.0013 | 0.0262 |
| Abbe number | 22.0 | 22.0 | 22.0 | 0.0 | 21.4 |
| Energy at which absorption first reaches 1 per µm (eV) | 3.159 | 3.148 | 3.163 | 0.012 | 3.110 |
| Absorption 0.5 eV above the least direct gap (1/µm) | 2.25 | 2.26 | 2.26 | 0.02 | 2.25 |
| Absorption 1 eV above the least direct gap (1/µm) | 0.00 | 0.00 | 0.00 | 0.00 | 0.00 |
| Ideal solar efficiency of a 500 nm film (%) | 1.60 | 1.58 | 1.59 | 0.03 | 1.75 |
| Ideal solar efficiency of a 2 µm film (%) | 2.76 | 2.72 | 2.74 | 0.05 | 3.06 |
| Solar limit of a perfect absorber with the same gap (%) | 7.01 | 7.01 | 6.96 | 0.05 | 7.82 |
| Reflectance at 589 nm (%) | 11.74 | 11.80 | 11.73 | 0.06 | 11.83 |

The error bar of HSE06's gaps is the 0.0034 eV between its two meshes, and covers the mesh alone.

#### Limits

The filling of the f shell comes from one start, and other fillings weren't searched here.

The shift rests on HSE06. Another hybrid can give another gap, which the error bars don't cover.

Local fields differ between the axes, so they can change the birefringence by far more than its error bar here. A self-consistent response to a field includes them, and this spectrum doesn't.

Transitions within an open shell (d–d or f–f), which are weak but can set a crystal's colour, aren't described by independent electrons. Nor are the multiplets and the pull of a hole left in such a shell, so an edge that starts on one is rough.

HSE06's gap may not have fully settled, since a run with more cycles gives a slightly different one. The error bars don't cover that.



Further known sources of error: the limited number of empty bands; the electrons' incomplete convergence.

## Carrier masses of BaEuZnBr6 (S326)

The bands are VASP's, in r²SCAN, with a Hubbard U where the polymorph has one.

The values are those of state S326, which stands for the polymorph.

### The bands

The cell, in Å, is the one relaxed in r²SCAN+rVV10, with 18 atoms. Tensors below are in its Cartesian frame, directions in square brackets are the nearest short multiples of its vectors, within 8°, and k-points are fractions of its reciprocal vectors.

```
    6.8436     0.0000    -0.0044
    0.0000     8.0952     0.0000
    0.2460     0.0000     9.7517
```

The density was found in r²SCAN+U without spin–orbit coupling, in VASP, with plane waves to 500 eV on a 4×3×3 mesh. rVV10, which serves the forces, is left out. U − J is 5.3 eV on Eu f, as fixed by matching HSE06's gap in this compound. The moments were started opposed, as in the lowest of the calculated orders, and the cell ended with 0.0 μB. That state is kept at every temperature.

VASP printed these iterations, with the energy, its change and the residuals:

```
       N       E                     dE             d eps       ncg     rms          rms(c)
DAV:   1     0.193659790062E+04    0.19366E+04   -0.60671E+04  5931   0.174E+03
DAV:   2     0.275785373101E+03   -0.16608E+04   -0.15848E+04  6324   0.529E+02
DAV:   3    -0.278970077560E+03   -0.55476E+03   -0.51683E+03  9435   0.311E+02
DAV:   4    -0.358935737569E+03   -0.79966E+02   -0.78719E+02  9771   0.155E+02
DAV:   5    -0.364631174557E+03   -0.56954E+01   -0.56369E+01 10032   0.486E+01
DAV:   6    -0.365198612089E+03   -0.56744E+00   -0.56397E+00 10698   0.143E+01    0.513E+01
DAV:   7    -0.344113945598E+03    0.21085E+02   -0.13319E+01 10221   0.498E+01    0.324E+01
DAV:   8    -0.345284351491E+03   -0.11704E+01   -0.47082E+00  9960   0.185E+01    0.273E+01
DAV:   9    -0.345238948607E+03    0.45403E-01   -0.11599E+00 10635   0.543E+00    0.260E+01
DAV:  10    -0.345276097618E+03   -0.37149E-01   -0.35067E-01 10698   0.324E+00    0.183E+01
DAV:  11    -0.345345754345E+03   -0.69657E-01   -0.67326E-01 10131   0.570E+00    0.193E+01
DAV:  12    -0.345398649752E+03   -0.52895E-01   -0.23915E-01 10338   0.357E+00    0.566E+00
DAV:  13    -0.345405514408E+03   -0.68647E-02   -0.90222E-02 11058   0.193E+00    0.155E+00
DAV:  14    -0.345399205958E+03    0.63085E-02   -0.63667E-02 10419   0.150E+00    0.531E-01
DAV:  15    -0.345401721802E+03   -0.25158E-02   -0.23441E-02 11742   0.494E-01    0.262E-01
DAV:  16    -0.345403129693E+03   -0.14079E-02   -0.12670E-02 11319   0.372E-01    0.973E-02
DAV:  17    -0.345403939666E+03   -0.80997E-03   -0.80984E-03 11571   0.234E-01    0.122E-01
DAV:  18    -0.345404465122E+03   -0.52546E-03   -0.51489E-03 10383   0.193E-01    0.679E-02
DAV:  19    -0.345404779517E+03   -0.31440E-03   -0.33654E-03  7953   0.125E-01    0.603E-02
DAV:  20    -0.345404984574E+03   -0.20506E-03   -0.23363E-03  6828   0.110E-01    0.345E-02
DAV:  21    -0.345405121832E+03   -0.13726E-03   -0.15585E-03  5757   0.886E-02    0.346E-02
DAV:  22    -0.345405213173E+03   -0.91342E-04   -0.10387E-03  5334   0.783E-02    0.287E-02
DAV:  23    -0.345405275129E+03   -0.61956E-04   -0.66421E-04  4983   0.639E-02    0.221E-02
DAV:  24    -0.345405315226E+03   -0.40097E-04   -0.44000E-04  4956   0.562E-02    0.800E-03
DAV:  25    -0.345405341977E+03   -0.26751E-04   -0.30067E-04  4956   0.496E-02    0.144E-02
DAV:  26    -0.345405359339E+03   -0.17362E-04   -0.21214E-04  4956   0.451E-02    0.667E-03
DAV:  27    -0.345405370352E+03   -0.11014E-04   -0.14060E-04  4956   0.421E-02    0.944E-03
DAV:  28    -0.345405379092E+03   -0.87394E-05   -0.99282E-05  4956   0.383E-02    0.158E-02
DAV:  29    -0.345405384069E+03   -0.49767E-05   -0.63740E-05  4902   0.371E-02    0.231E-02
DAV:  30    -0.345405386858E+03   -0.27895E-05   -0.44461E-05  4902   0.331E-02    0.227E-02
DAV:  31    -0.345405388397E+03   -0.15388E-05   -0.31437E-05  4857   0.327E-02
   1 F= -.34540539E+03 E0= -.34540539E+03  d E =-.643357E-35  mag=     0.0000
```

Transport needs the bands' slopes within a few kT of each edge, which a uniform mesh smooths over where a valley is narrow. So the levels were found on a 6×6×4 mesh, and its spacing was then halved, up to three times, wherever a band bends sharply near an edge. That gave 116 distinct k-points, 76 of them on the uniform mesh. 14 valence and 4 conduction levels come within 1.2 eV of the edges, and BoltzTraP2 fitted each by a Fourier series that reaches 90 Å in real space. The density, the levels and the fit took 1885 s on 60 CPUs (Intel Xeon).

These are the levels in eV that VASP returned at those k-points, beginning with the nearest to either edge. V1 is the highest valence level and C1 the lowest conduction level.

| k | V3 | V2 | V1 | C1 | C2 | C3 |
| --- | --- | --- | --- | --- | --- | --- |
| (0, 0.5, 0.5) | 2.2138 | 2.2352 | 2.2352 | 5.5968 | 5.5968 | 5.6081 |
| (0, 0, 0) | 2.2183 | 2.2272 | 2.2272 | 5.0294 | 5.0294 | 5.5912 |
| (0.167, 0.5, 0.5) | 2.2158 | 2.2336 | 2.2336 | 5.5702 | 5.5702 | 5.5852 |
| (0, 0.333, 0.5) | 2.2168 | 2.2331 | 2.2331 | 5.5414 | 5.5414 | 5.5524 |
| (0.167, 0.333, 0.5) | 2.2196 | 2.2319 | 2.2321 | 5.5012 | 5.5061 | 5.5588 |
| (0.167, −0.333, 0.5) | 2.2196 | 2.2319 | 2.2321 | 5.5012 | 5.5061 | 5.5588 |
| (0.333, 0.5, 0.5) | 2.2185 | 2.2311 | 2.2311 | 5.5170 | 5.5170 | 5.5637 |
| (0.167, 0.5, −0.25) | 2.2192 | 2.2309 | 2.2309 | 5.4957 | 5.4957 | 5.5758 |
| (0.333, 0.333, 0.5) | 2.2211 | 2.2300 | 2.2306 | 5.4729 | 5.4752 | 5.5405 |
| (0.333, −0.333, 0.5) | 2.2211 | 2.2300 | 2.2306 | 5.4729 | 5.4752 | 5.5405 |
| (0.167, 0.333, −0.25) | 2.2209 | 2.2291 | 2.2302 | 5.4479 | 5.4509 | 5.5393 |
| (0.167, −0.333, −0.25) | 2.2209 | 2.2291 | 2.2302 | 5.4479 | 5.4509 | 5.5393 |
| (0.333, 0.5, −0.25) | 2.2204 | 2.2302 | 2.2302 | 5.4977 | 5.4977 | 5.5405 |
| (0.5, 0.5, 0.5) | 2.2194 | 2.2302 | 2.2302 | 5.4943 | 5.4943 | 5.5615 |
| (0, 0.5, 0.25) | 2.2173 | 2.2299 | 2.2299 | 5.4981 | 5.4981 | 5.5882 |
| (0.333, 0.333, −0.25) | 2.2217 | 2.2290 | 2.2299 | 5.4668 | 5.4681 | 5.5033 |
| (0.333, −0.333, −0.25) | 2.2217 | 2.2290 | 2.2299 | 5.4668 | 5.4681 | 5.5033 |
| (0.5, 0.333, 0.5) | 2.2209 | 2.2298 | 2.2298 | 5.4656 | 5.4656 | 5.5367 |
| (0, 0.333, 0.25) | 2.2191 | 2.2283 | 2.2292 | 5.4084 | 5.4148 | 5.5876 |
| (0, 0.333, −0.25) | 2.2191 | 2.2283 | 2.2292 | 5.4084 | 5.4148 | 5.5876 |
| (0.5, 0.167, 0.5) | 2.2245 | 2.2292 | 2.2292 | 5.3949 | 5.3949 | 5.5025 |
| (0.167, 0.167, 0.5) | 2.2246 | 2.2286 | 2.2291 | 5.3814 | 5.3828 | 5.4775 |
| (0.167, −0.167, 0.5) | 2.2246 | 2.2286 | 2.2291 | 5.3814 | 5.3828 | 5.4775 |
| (0.333, 0.167, 0.5) | 2.2251 | 2.2289 | 2.2291 | 5.3802 | 5.3826 | 5.4991 |
| (0.333, −0.167, 0.5) | 2.2251 | 2.2289 | 2.2291 | 5.3802 | 5.3826 | 5.4991 |
| (0.5, 0.5, 0.25) | 2.2204 | 2.2291 | 2.2291 | 5.4780 | 5.4780 | 5.5260 |
| (0.167, 0.5, 0.25) | 2.2178 | 2.2290 | 2.2290 | 5.4601 | 5.4601 | 5.5592 |
| (0.5, 0, 0.5) | 2.2265 | 2.2289 | 2.2289 | 5.3538 | 5.3538 | 5.4909 |
| (0.5, 0.333, 0.25) | 2.2215 | 2.2286 | 2.2289 | 5.4439 | 5.4459 | 5.5026 |
| (0.5, 0.333, −0.25) | 2.2215 | 2.2286 | 2.2289 | 5.4439 | 5.4459 | 5.5026 |
| (0, 0.167, 0.5) | 2.2230 | 2.2288 | 2.2288 | 5.4128 | 5.4128 | 5.4387 |
| (0.333, 0, 0.5) | 2.2258 | 2.2288 | 2.2288 | 5.3316 | 5.3316 | 5.4804 |
| (0.5, 0.5, 0) | 2.2211 | 2.2287 | 2.2287 | 5.4673 | 5.4673 | 5.4776 |
| (0.333, 0.5, 0.25) | 2.2196 | 2.2286 | 2.2286 | 5.4331 | 5.4331 | 5.5380 |
| (0.333, 0.5, 0) | 2.2210 | 2.2285 | 2.2285 | 5.4151 | 5.4151 | 5.5089 |
| (0.167, 0, 0.5) | 2.2250 | 2.2284 | 2.2284 | 5.3195 | 5.3195 | 5.4316 |
| (0.333, 0.333, 0.25) | 2.2212 | 2.2281 | 2.2283 | 5.4026 | 5.4078 | 5.5163 |
| (0.333, −0.333, 0.25) | 2.2212 | 2.2281 | 2.2283 | 5.4026 | 5.4078 | 5.5163 |
| (0.5, 0.333, 0) | 2.2216 | 2.2283 | 2.2283 | 5.4404 | 5.4404 | 5.4518 |
| (0.167, 0.333, 0.25) | 2.2201 | 2.2281 | 2.2282 | 5.3936 | 5.3953 | 5.5613 |
| (0.167, −0.333, 0.25) | 2.2201 | 2.2281 | 2.2282 | 5.3936 | 5.3953 | 5.5613 |
| (0.333, 0.167, −0.25) | 2.2245 | 2.2281 | 2.2282 | 5.3966 | 5.4003 | 5.4411 |
| (0.333, 0.333, 0) | 2.2215 | 2.2281 | 2.2282 | 5.3874 | 5.3953 | 5.4808 |
| (0.333, −0.333, 0) | 2.2215 | 2.2281 | 2.2282 | 5.3874 | 5.3953 | 5.4808 |
| (0.333, −0.167, −0.25) | 2.2245 | 2.2281 | 2.2282 | 5.3966 | 5.4003 | 5.4411 |
| (0, 0, 0.5) | 2.2250 | 2.2281 | 2.2281 | 5.3440 | 5.3440 | 5.3780 |
| (0.5, 0.167, 0.25) | 2.2241 | 2.2280 | 2.2281 | 5.3767 | 5.3853 | 5.4683 |
| (0.5, 0.167, −0.25) | 2.2241 | 2.2280 | 2.2281 | 5.3767 | 5.3853 | 5.4683 |
| (0.333, 0, −0.25) | 2.2241 | 2.2280 | 2.2280 | 5.3613 | 5.3613 | 5.4123 |
| (0, 0, 0.375) | 2.2239 | 2.2280 | 2.2280 | 5.2658 | 5.2658 | 5.4496 |
| (0.083, 0, 0.375) | 2.2238 | 2.2280 | 2.2280 | 5.2515 | 5.2515 | 5.4755 |
| (0, 0.083, 0.375) | 2.2242 | 2.2275 | 2.2279 | 5.2848 | 5.2873 | 5.4626 |
| (0, 0.083, −0.375) | 2.2242 | 2.2275 | 2.2279 | 5.2848 | 5.2873 | 5.4626 |
| (0.083, 0.083, 0.375) | 2.2239 | 2.2276 | 2.2279 | 5.2700 | 5.2725 | 5.4874 |
| (0.083, −0.083, 0.375) | 2.2239 | 2.2276 | 2.2279 | 5.2700 | 5.2725 | 5.4874 |
| (0.167, 0, −0.25) | 2.2225 | 2.2278 | 2.2278 | 5.2797 | 5.2797 | 5.4386 |
| (0.333, 0.167, 0.25) | 2.2234 | 2.2274 | 2.2278 | 5.3417 | 5.3443 | 5.4925 |
| (0.333, −0.167, 0.25) | 2.2234 | 2.2274 | 2.2278 | 5.3417 | 5.3443 | 5.4925 |
| (0.083, 0, −0.25) | 2.2219 | 2.2278 | 2.2278 | 5.2069 | 5.2069 | 5.4874 |
| (0, 0, 0.25) | 2.2215 | 2.2277 | 2.2277 | 5.1631 | 5.1631 | 5.5246 |
| (0.167, 0.167, −0.25) | 2.2237 | 2.2274 | 2.2277 | 5.3397 | 5.3408 | 5.4730 |
| (0.167, 0.5, 0) | 2.2199 | 2.2277 | 2.2277 | 5.4082 | 5.4082 | 5.5304 |
| (0.167, −0.167, −0.25) | 2.2237 | 2.2274 | 2.2277 | 5.3397 | 5.3408 | 5.4730 |
| (0.083, 0.083, −0.25) | 2.2227 | 2.2273 | 2.2277 | 5.2271 | 5.2288 | 5.4958 |
| (0.083, −0.083, −0.25) | 2.2227 | 2.2273 | 2.2277 | 5.2271 | 5.2288 | 5.4958 |
| (0.167, 0, 0.25) | 2.2218 | 2.2276 | 2.2276 | 5.2023 | 5.2023 | 5.5305 |
| (0.5, 0, 0.25) | 2.2251 | 2.2276 | 2.2276 | 5.3499 | 5.3499 | 5.4519 |
| (0, 0.083, 0.25) | 2.2219 | 2.2272 | 2.2276 | 5.1849 | 5.1874 | 5.5323 |
| (0, 0.083, −0.25) | 2.2219 | 2.2272 | 2.2276 | 5.1849 | 5.1874 | 5.5323 |
| (0.083, 0, 0.25) | 2.2214 | 2.2276 | 2.2276 | 5.1636 | 5.1636 | 5.5392 |
| (0.083, 0.083, 0.25) | 2.2215 | 2.2273 | 2.2276 | 5.1841 | 5.1867 | 5.5459 |
| (0.083, −0.083, 0.25) | 2.2215 | 2.2273 | 2.2276 | 5.1841 | 5.1867 | 5.5459 |
| (0.167, 0.167, 0) | 2.2208 | 2.2267 | 2.2275 | 5.2218 | 5.2231 | 5.5256 |
| (0.167, 0.333, 0) | 2.2205 | 2.2274 | 2.2275 | 5.3472 | 5.3509 | 5.5296 |
| (0.167, −0.333, 0) | 2.2205 | 2.2274 | 2.2275 | 5.3472 | 5.3509 | 5.5296 |
| (0.167, −0.167, 0) | 2.2208 | 2.2267 | 2.2275 | 5.2218 | 5.2231 | 5.5256 |
| (0.333, 0.167, 0) | 2.2228 | 2.2266 | 2.2275 | 5.3461 | 5.3495 | 5.4346 |
| (0.333, −0.167, 0) | 2.2228 | 2.2266 | 2.2275 | 5.3461 | 5.3495 | 5.4346 |
| (0.333, 0, 0.25) | 2.2237 | 2.2274 | 2.2274 | 5.3084 | 5.3084 | 5.4818 |
| (0, 0.083, 0.125) | 2.2195 | 2.2271 | 2.2274 | 5.0951 | 5.0965 | 5.5776 |
| (0, 0.083, −0.125) | 2.2195 | 2.2271 | 2.2274 | 5.0951 | 5.0965 | 5.5776 |
| (0.083, 0.083, −0.125) | 2.2204 | 2.2269 | 2.2274 | 5.1367 | 5.1375 | 5.5447 |
| (0.083, −0.083, −0.125) | 2.2204 | 2.2269 | 2.2274 | 5.1367 | 5.1375 | 5.5447 |
| (0.167, 0.167, 0.25) | 2.2221 | 2.2273 | 2.2273 | 5.2663 | 5.2701 | 5.5456 |
| (0.167, −0.167, 0.25) | 2.2221 | 2.2273 | 2.2273 | 5.2663 | 5.2701 | 5.5456 |
| (0, 0, 0.125) | 2.2192 | 2.2273 | 2.2273 | 5.0690 | 5.0690 | 5.5745 |
| (0.083, 0, 0.125) | 2.2192 | 2.2273 | 2.2273 | 5.0880 | 5.0880 | 5.5721 |
| (0.083, 0, −0.125) | 2.2197 | 2.2273 | 2.2273 | 5.1129 | 5.1129 | 5.5411 |
| (0.083, 0.083, 0) | 2.2190 | 2.2270 | 2.2273 | 5.0902 | 5.0908 | 5.5721 |
| (0.083, 0.167, 0) | 2.2196 | 2.2268 | 2.2273 | 5.1587 | 5.1594 | 5.5741 |
| (0.083, −0.167, 0) | 2.2196 | 2.2268 | 2.2273 | 5.1587 | 5.1594 | 5.5741 |
| (0.083, −0.083, 0) | 2.2190 | 2.2270 | 2.2273 | 5.0902 | 5.0908 | 5.5721 |
| (0, 0.083, 0) | 2.2184 | 2.2272 | 2.2272 | 5.0580 | 5.0580 | 5.5928 |
| (0.083, 0, 0) | 2.2186 | 2.2272 | 2.2272 | 5.0646 | 5.0646 | 5.5708 |
| (0.083, 0.083, 0.125) | 2.2194 | 2.2272 | 2.2272 | 5.1116 | 5.1135 | 5.5747 |
| (0.083, −0.083, 0.125) | 2.2194 | 2.2272 | 2.2272 | 5.1116 | 5.1135 | 5.5747 |
| (0, 0.167, 0.25) | 2.2218 | 2.2270 | 2.2271 | 5.2458 | 5.2504 | 5.5523 |
| (0, 0.167, −0.25) | 2.2218 | 2.2270 | 2.2271 | 5.2458 | 5.2504 | 5.5523 |
| (0.083, 0.25, 0) | 2.2198 | 2.2269 | 2.2271 | 5.2475 | 5.2476 | 5.5723 |
| (0.083, −0.25, 0) | 2.2198 | 2.2269 | 2.2271 | 5.2475 | 5.2476 | 5.5723 |
| (0, 0.167, 0) | 2.2186 | 2.2270 | 2.2270 | 5.1336 | 5.1336 | 5.5947 |
| (0.167, 0, 0) | 2.2195 | 2.2270 | 2.2270 | 5.1521 | 5.1521 | 5.5195 |
| (0.5, 0.167, 0) | 2.2229 | 2.2270 | 2.2270 | 5.3858 | 5.3858 | 5.4095 |
| (0, 0.167, 0.125) | 2.2198 | 2.2268 | 2.2270 | 5.1655 | 5.1683 | 5.5844 |
| (0, 0.167, −0.125) | 2.2198 | 2.2268 | 2.2270 | 5.1655 | 5.1683 | 5.5844 |
| (0.083, 0.167, 0.125) | 2.2199 | 2.2269 | 2.2270 | 5.1763 | 5.1795 | 5.5796 |
| (0.083, 0.25, 0.125) | 2.2200 | 2.2268 | 2.2270 | 5.2614 | 5.2647 | 5.5806 |
| (0.083, −0.25, 0.125) | 2.2200 | 2.2268 | 2.2270 | 5.2614 | 5.2647 | 5.5806 |
| (0.083, −0.167, 0.125) | 2.2199 | 2.2269 | 2.2270 | 5.1763 | 5.1795 | 5.5796 |
| (0, 0.5, 0) | 2.2189 | 2.2269 | 2.2269 | 5.4220 | 5.4220 | 5.5514 |
| (0, 0.25, 0) | 2.2190 | 2.2269 | 2.2269 | 5.2314 | 5.2314 | 5.5914 |
| (0, 0.25, 0.125) | 2.2197 | 2.2267 | 2.2269 | 5.2578 | 5.2616 | 5.5879 |
| (0, 0.25, −0.125) | 2.2197 | 2.2267 | 2.2269 | 5.2578 | 5.2616 | 5.5879 |
| (0, 0.333, 0) | 2.2191 | 2.2268 | 2.2268 | 5.3247 | 5.3247 | 5.5797 |
| (0.333, 0, 0) | 2.2225 | 2.2264 | 2.2264 | 5.3240 | 5.3240 | 5.4136 |
| (0.5, 0, 0) | 2.2241 | 2.2260 | 2.2260 | 5.3596 | 5.3596 | 5.3903 |

BoltzTraP2 returned 2.2352 eV for the valence band's top and 5.0294 eV for the conduction band's bottom. Their difference is a gap of 2.794 eV, against 0.813 eV in the run that relaxed the cell, which had rVV10 and other settings, and no Hubbard term. The gap is left as it is, with no hybrid's correction.

A series can swing between its points, so 40 further k-points beside the edges were calculated and kept out of the fit:

| k | V1 calculated | V1 fitted | C1 calculated | C1 fitted |
| --- | --- | --- | --- | --- |
| (−0.012, −0.007, 0.007) | 2.2272 | 2.2272 | 5.0306 | 5.0306 |
| (−0.009, 0.019, −0.039) | 2.2272 | 2.2272 | 5.0349 | 5.0348 |
| (0.032, −0.047, −0.024) | 2.2273 | 2.2273 | 5.0465 | 5.0464 |
| (0.059, 0.038, −0.102) | 2.2274 | 2.2274 | 5.0858 | 5.0854 |
| (−0.012, −0.007, 0.257) | 2.2278 | 2.2278 | 5.1729 | 5.1725 |
| (−0.009, 0.019, 0.211) | 2.2276 | 2.2276 | 5.1340 | 5.1349 |
| (0.032, −0.047, 0.226) | 2.2276 | 2.2276 | 5.1456 | 5.1466 |
| (0.059, 0.038, 0.148) | 2.2274 | 2.2274 | 5.0932 | 5.0938 |
| (−0.012, 0.159, 0.007) | 2.2271 | 2.2271 | 5.1266 | 5.1266 |
| (−0.009, 0.185, −0.039) | 2.2270 | 2.2270 | 5.1574 | 5.1575 |
| (0.032, 0.12, −0.024) | 2.2272 | 2.2272 | 5.0932 | 5.0931 |
| (0.059, 0.205, −0.102) | 2.2271 | 2.2270 | 5.2139 | 5.2142 |
| (−0.012, 0.326, −0.493) | 2.2330 | 2.2329 | 5.5326 | 5.5357 |
| (−0.009, 0.352, 0.461) | 2.2335 | 2.2335 | 5.5407 | 5.5480 |
| (0.032, 0.286, 0.476) | 2.2319 | 2.2317 | 5.4916 | 5.5013 |
| (0.059, 0.371, 0.398) | 2.2327 | 2.2325 | 5.5108 | 5.5227 |
| (−0.012, 0.493, −0.493) | 2.2352 | 2.2352 | 5.5961 | 5.5964 |
| (−0.009, −0.481, 0.461) | 2.2350 | 2.2350 | 5.5900 | 5.5929 |
| (0.032, 0.453, 0.476) | 2.2349 | 2.2348 | 5.5852 | 5.5887 |
| (0.059, −0.462, 0.398) | 2.2336 | 2.2335 | 5.5564 | 5.5630 |
| (0.155, −0.007, 0.007) | 2.2271 | 2.2271 | 5.1369 | 5.1367 |
| (0.158, 0.019, −0.039) | 2.2271 | 2.2271 | 5.1526 | 5.1531 |
| (0.199, −0.047, −0.024) | 2.2272 | 2.2271 | 5.2018 | 5.2023 |
| (0.226, 0.038, −0.102) | 2.2272 | 2.2272 | 5.2609 | 5.2612 |
| (0.155, −0.007, 0.257) | 2.2276 | 2.2276 | 5.1988 | 5.1986 |
| (0.158, 0.019, 0.211) | 2.2275 | 2.2275 | 5.1796 | 5.1798 |
| (0.199, −0.047, 0.226) | 2.2275 | 2.2274 | 5.2191 | 5.2193 |
| (0.226, 0.038, 0.148) | 2.2272 | 2.2271 | 5.2214 | 5.2219 |
| (0.155, 0.326, −0.493) | 2.2321 | 2.2321 | 5.5013 | 5.5008 |
| (0.158, 0.352, 0.461) | 2.2321 | 2.2322 | 5.5030 | 5.5066 |
| (0.199, 0.286, 0.476) | 2.2308 | 2.2307 | 5.4552 | 5.4561 |
| (0.226, 0.371, 0.398) | 2.2308 | 2.2308 | 5.4767 | 5.4784 |
| (0.155, 0.493, −0.493) | 2.2338 | 2.2338 | 5.5738 | 5.5742 |
| (0.158, −0.481, 0.461) | 2.2334 | 2.2334 | 5.5594 | 5.5634 |
| (0.199, 0.453, 0.476) | 2.2328 | 2.2329 | 5.5449 | 5.5476 |
| (0.226, −0.462, 0.398) | 2.2313 | 2.2314 | 5.5083 | 5.5124 |
| (0.155, −0.341, −0.493) | 2.2324 | 2.2324 | 5.5105 | 5.5104 |
| (0.158, −0.315, 0.461) | 2.2315 | 2.2314 | 5.4772 | 5.4805 |
| (0.199, −0.38, 0.476) | 2.2323 | 2.2323 | 5.5150 | 5.5168 |
| (0.226, −0.295, 0.398) | 2.2299 | 2.2298 | 5.4314 | 5.4322 |

Over all the bands, weighted by how near each level is to its edge, the root mean square miss is 0.2 meV. The series doesn't overshoot the calculated edges.

### Valleys and band edges

A valley is a minimum of a band's distance from the gap. Minima with a barrier of under 15 meV between them count as one valley, which is placed at a point of symmetry if it holds one, and its depth is that of its lowest point. These lie within 0.3 eV of their edge. Copies are those that symmetry makes, less any that are joined in that way, and more copies or bands hold more carriers at the same energy. Each band here holds one electron to a cell, since the two spins are counted apart.

| Carriers | k | Depth (eV) | Copies | Bands |
| --- | --- | --- | --- | --- |
| holes | (0, 0.5, 0.5) | 0.000 | 1 | 2 |
| holes | (0.5, 0, 0.5) | 0.009 | 1 | 2 |
| holes | (0, 0.5, 0.5) | 0.024 | 1 | 4 |
| holes | (0, 0, 0.5) | 0.038 | 1 | 2 |
| holes | (0.5, 0.5, 0.5) | 0.043 | 1 | 2 |
| holes | (0.5, 0, 0) | 0.056 | 1 | 2 |
| electrons | (0, 0, 0) | 0.000 | 1 | 2 |

The highest valence band is 0.01 eV wide among the calculated points, and the lowest conduction band 0.57 eV.

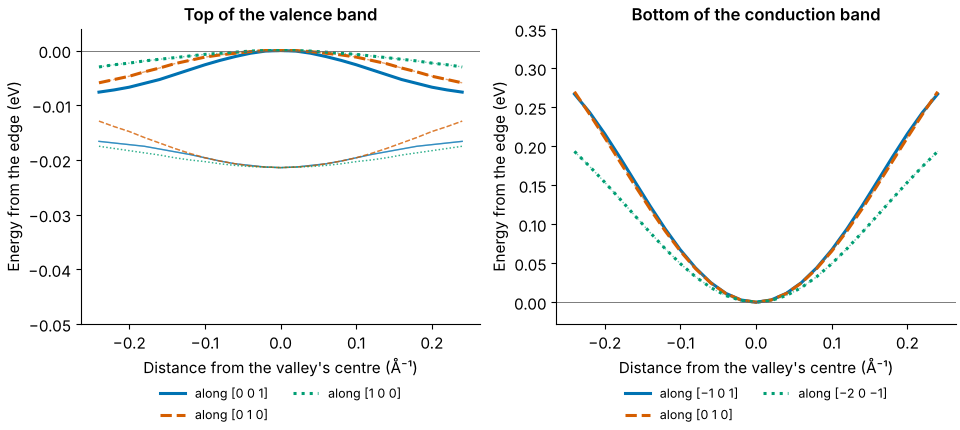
The interpolated bands of BaEuZnBr6 (S326) near each edge, in r²SCAN+U, along the three principal axes of that side's conductivity. Thick lines are the band at the edge, and thin ones any of the next three that come into view. The two panels have their own scales.

The band at the holes' edge, in eV from that edge, through k = (0, 0.5, 0.5):

| Distance (Å⁻¹) | Along [0 0 1] | Along [0 1 0] | Along [1 0 0] |
| --- | --- | --- | --- |
| −0.24 | −0.0076 | −0.0059 | −0.0030 |
| −0.22 | −0.0072 | −0.0053 | −0.0026 |
| −0.20 | −0.0067 | −0.0047 | −0.0023 |
| −0.18 | −0.0060 | −0.0039 | −0.0019 |
| −0.16 | −0.0053 | −0.0032 | −0.0016 |
| −0.14 | −0.0044 | −0.0024 | −0.0013 |
| −0.12 | −0.0035 | −0.0018 | −0.0010 |
| −0.10 | −0.0026 | −0.0012 | −0.0007 |
| −0.08 | −0.0018 | −0.0008 | −0.0005 |
| −0.06 | −0.0011 | −0.0005 | −0.0003 |
| −0.04 | −0.0005 | −0.0002 | −0.0001 |
| −0.02 | −0.0001 | 0.0000 | 0.0000 |
| 0.00 | 0.0000 | 0.0000 | 0.0000 |
| 0.02 | −0.0001 | 0.0000 | 0.0000 |
| 0.04 | −0.0005 | −0.0002 | −0.0001 |
| 0.06 | −0.0011 | −0.0005 | −0.0003 |
| 0.08 | −0.0018 | −0.0008 | −0.0005 |
| 0.10 | −0.0026 | −0.0012 | −0.0007 |
| 0.12 | −0.0035 | −0.0018 | −0.0010 |
| 0.14 | −0.0044 | −0.0024 | −0.0013 |
| 0.16 | −0.0053 | −0.0032 | −0.0016 |
| 0.18 | −0.0060 | −0.0039 | −0.0019 |
| 0.20 | −0.0067 | −0.0047 | −0.0023 |
| 0.22 | −0.0072 | −0.0053 | −0.0026 |
| 0.24 | −0.0076 | −0.0059 | −0.0030 |

Its rise is its mean move away from the gap at ±0.04 Å⁻¹, and a parabola has m/mₑ = 3.81 eV Å² × k² over that rise. These masses are the fitted series' at this one point, and the next section's average over all the warm carriers.

| Along | Rise (meV) | Mass (mₑ) |
| --- | --- | --- |
| [0 0 1] | 0.50 | 12 |
| [0 1 0] | 0.20 | flat |
| [1 0 0] | 0.10 | flat |

The band at the electrons' edge, in eV from that edge, through k = (0, 0, 0):

| Distance (Å⁻¹) | Along [−1 0 1] | Along [0 1 0] | Along [−2 0 −1] |
| --- | --- | --- | --- |
| −0.24 | 0.2670 | 0.2699 | 0.1934 |
| −0.22 | 0.2435 | 0.2412 | 0.1742 |
| −0.20 | 0.2160 | 0.2111 | 0.1538 |
| −0.18 | 0.1859 | 0.1803 | 0.1325 |
| −0.16 | 0.1545 | 0.1495 | 0.1108 |
| −0.14 | 0.1234 | 0.1195 | 0.0893 |
| −0.12 | 0.0939 | 0.0912 | 0.0685 |
| −0.10 | 0.0671 | 0.0654 | 0.0494 |
| −0.08 | 0.0440 | 0.0430 | 0.0326 |
| −0.06 | 0.0252 | 0.0247 | 0.0188 |
| −0.04 | 0.0114 | 0.0112 | 0.0085 |
| −0.02 | 0.0029 | 0.0028 | 0.0022 |
| 0.00 | 0.0000 | 0.0000 | 0.0000 |
| 0.02 | 0.0029 | 0.0028 | 0.0022 |
| 0.04 | 0.0114 | 0.0112 | 0.0085 |
| 0.06 | 0.0252 | 0.0247 | 0.0188 |
| 0.08 | 0.0440 | 0.0430 | 0.0326 |
| 0.10 | 0.0671 | 0.0654 | 0.0494 |
| 0.12 | 0.0939 | 0.0912 | 0.0685 |
| 0.14 | 0.1234 | 0.1195 | 0.0893 |
| 0.16 | 0.1545 | 0.1495 | 0.1108 |
| 0.18 | 0.1859 | 0.1803 | 0.1325 |
| 0.20 | 0.2160 | 0.2111 | 0.1538 |
| 0.22 | 0.2435 | 0.2412 | 0.1742 |
| 0.24 | 0.2670 | 0.2699 | 0.1934 |

Its rises and masses are found in the same way.

| Along | Rise (meV) | Mass (mₑ) |
| --- | --- | --- |
| [−1 0 1] | 11.40 | 0.53 |
| [0 1 0] | 11.20 | 0.54 |
| [−2 0 −1] | 8.50 | 0.72 |

### Effective masses

The mass that counts for conduction averages over every valley and band that the carriers occupy. With one time τ between collisions, σ = ne²τ/m, so the calculated σ/τ and n give the tensor 1/m without any knowledge of τ.

For holes at 300 K, BoltzTraP2 returned these densities and conductivities, with σ/τ in 10¹⁶ S/(m s):

| Fermi level into the band (eV) | Holes per cm³ | xx | xy | xz | yy | yz | zz |
| --- | --- | --- | --- | --- | --- | --- | --- |
| −0.350 | 1.21×10¹⁶ | 0.0000 | 0.0000 | 0.0000 | 0.0000 | 0.0000 | 0.0000 |
| −0.330 | 2.63×10¹⁶ | 0.0000 | 0.0000 | 0.0000 | 0.0000 | 0.0000 | 0.0000 |
| −0.310 | 5.69×10¹⁶ | 0.0001 | 0.0000 | 0.0000 | 0.0001 | 0.0000 | 0.0001 |
| −0.290 | 1.23×10¹⁷ | 0.0001 | 0.0000 | 0.0000 | 0.0002 | 0.0000 | 0.0002 |
| −0.270 | 2.67×10¹⁷ | 0.0003 | 0.0000 | 0.0000 | 0.0004 | 0.0000 | 0.0004 |
| −0.250 | 5.80×10¹⁷ | 0.0006 | 0.0000 | 0.0000 | 0.0009 | 0.0000 | 0.0009 |
| −0.230 | 1.26×10¹⁸ | 0.0012 | 0.0000 | 0.0000 | 0.0019 | 0.0000 | 0.0019 |
| −0.210 | 2.72×10¹⁸ | 0.0026 | 0.0000 | −0.0001 | 0.0041 | 0.0000 | 0.0042 |
| −0.190 | 5.90×10¹⁸ | 0.0056 | 0.0000 | −0.0002 | 0.0090 | 0.0000 | 0.0091 |
| −0.170 | 1.28×10¹⁹ | 0.0122 | 0.0000 | −0.0004 | 0.0194 | 0.0000 | 0.0198 |
| −0.150 | 2.77×10¹⁹ | 0.0265 | 0.0000 | −0.0008 | 0.0420 | 0.0000 | 0.0428 |
| −0.130 | 5.99×10¹⁹ | 0.0572 | 0.0000 | −0.0018 | 0.0906 | 0.0000 | 0.0924 |

Between those rows, the 1.0×10¹⁷ holes per cm³ of a net doping of 10¹⁷ have this σ/τ, in the same unit:

```
    0.000096     0.000000    -0.000003
    0.000000     0.000152     0.000000
   -0.000003     0.000000     0.000155
```

Dividing by ne²/mₑ = 0.2818, also in that unit, gives 1/m in 1/mₑ:

```
    0.00034     0.00000    -0.00001
    0.00000     0.00054     0.00000
   -0.00001     0.00000     0.00055
```

Its principal masses are over 30 along [0 0 1], over 30 along [0 1 0] and over 30 along [1 0 0]. The conductivity mass of grains side by side is their harmonic mean, 2100 mₑ, which says only that the band is flat and its carriers are localised. The Fermi level lies 0.295 eV from the edge, inside the gap, where one parabolic band of free electrons would hold 2.73×10¹⁴ per cm³. The density-of-states mass is therefore (1.00×10¹⁷/2.73×10¹⁴)^(2/3) = 51.2 mₑ.

With four different tenths of the k-points left out of the fit, though never the two at the edges, the conductivity mass is 2110, 2106, 2119 and 2114. Its largest change, 18 mₑ, is taken as the error from the sampling.

For electrons at 300 K, BoltzTraP2 returned these densities and conductivities, with σ/τ in 10¹⁶ S/(m s):

| Fermi level into the band (eV) | Electrons per cm³ | xx | xy | xz | yy | yz | zz |
| --- | --- | --- | --- | --- | --- | --- | --- |
| −0.184 | 1.04×10¹⁶ | 0.0391 | 0.0000 | −0.0071 | 0.0460 | 0.0000 | 0.0411 |
| −0.164 | 2.24×10¹⁶ | 0.0848 | 0.0000 | −0.0155 | 0.0998 | 0.0000 | 0.0890 |
| −0.144 | 4.86×10¹⁶ | 0.1837 | 0.0000 | −0.0336 | 0.2162 | 0.0000 | 0.1927 |
| −0.124 | 1.05×10¹⁷ | 0.3975 | 0.0000 | −0.0726 | 0.4679 | 0.0000 | 0.4171 |
| −0.104 | 2.27×10¹⁷ | 0.8586 | 0.0000 | −0.1570 | 1.0108 | 0.0000 | 0.9010 |
| −0.084 | 4.90×10¹⁷ | 1.8474 | 0.0000 | −0.3381 | 2.1752 | 0.0000 | 1.9387 |
| −0.064 | 1.05×10¹⁸ | 3.9418 | 0.0000 | −0.7228 | 4.6430 | 0.0000 | 4.1374 |
| −0.044 | 2.20×10¹⁸ | 8.2704 | 0.0000 | −1.5223 | 9.7488 | 0.0000 | 8.6839 |
| −0.024 | 4.51×10¹⁸ | 16.8109 | 0.0000 | −3.1183 | 19.8450 | 0.0000 | 17.6633 |
| −0.004 | 8.80×10¹⁸ | 32.4076 | 0.0000 | −6.0962 | 38.3577 | 0.0000 | 34.0867 |
| +0.016 | 1.61×10¹⁹ | 57.9761 | 0.0000 | −11.1597 | 68.9181 | 0.0000 | 61.0625 |
| +0.036 | 2.71×10¹⁹ | 95.1101 | 0.0000 | −18.9282 | 113.7950 | 0.0000 | 100.3080 |
| +0.056 | 4.26×10¹⁹ | 143.4140 | 0.0000 | −29.7991 | 173.1450 | 0.0000 | 151.4200 |
| +0.076 | 6.27×10¹⁹ | 201.0730 | 0.0000 | −43.9739 | 245.7080 | 0.0000 | 212.5380 |
| +0.096 | 8.79×10¹⁹ | 265.7130 | 0.0000 | −61.5382 | 329.8700 | 0.0000 | 281.4750 |

Between those rows, the 1.0×10¹⁷ electrons per cm³ of a net doping of 10¹⁷ have this σ/τ, in the same unit:

```
    0.3776     0.0000    -0.0690
    0.0000     0.4445     0.0000
   -0.0690     0.0000     0.3962
```

Dividing by ne²/mₑ = 0.2818, also in that unit, gives 1/m in 1/mₑ:

```
    1.340     0.000    -0.245
    0.000     1.577     0.000
   -0.245     0.000     1.406
```

Its principal masses are 0.62 along [−1 0 1], 0.63 along [0 1 0] and 0.89 along [2 0 1]. The conductivity mass of grains side by side is their harmonic mean, 0.694 mₑ. The Fermi level lies 0.126 eV from the edge, inside the gap, where one parabolic band of free electrons would hold 1.95×10¹⁷ per cm³. The density-of-states mass is therefore (1.00×10¹⁷/1.95×10¹⁷)^(2/3) = 0.641 mₑ.

With four different tenths of the k-points left out of the fit, though never the two at the edges, the conductivity mass is 0.6934, 0.6949, 0.6933 and 0.6915. Its largest change, 0.0025 mₑ, is taken as the error from the sampling. BoltzTraP2's four fits and sums, for both carriers, took 13 s on 4 CPUs (AMD EPYC).

Hotter carriers reach further from the edge, where a band is no longer a parabola and other valleys begin:

| Carriers | T (K) | Lightest | Middle | Heaviest | Conductivity mass | Density-of-states mass |
| --- | --- | --- | --- | --- | --- | --- |
| holes | 300 | over 30 | over 30 | over 30 | over 30 | over 30 |
| holes | 600 | over 30 | over 30 | over 30 | over 30 | over 30 |
| holes | 900 | over 30 | over 30 | over 30 | over 30 | 26.2 |
| electrons | 300 | 0.617 | 0.634 | 0.888 | 0.694 | 0.641 |
| electrons | 600 | 0.820 | 0.824 | 1.31 | 0.938 | 0.753 |
| electrons | 900 | 1.21 | 1.28 | 2.24 | 1.46 | 0.955 |

### The undoped crystal

A band holds carriers as N = 2(m kT/2πħ²)^(3/2) levels at its edge would, with m the density-of-states mass above. Heat then excites nᵢ = √(N_c N_v) exp(−E_g/2kT) of each kind. The gap is 2.794 eV, as these bands have it, and is kept at its value for atoms at rest.

| T (K) | N_c (per cm³) | N_v (per cm³) | E_g/2kT | nᵢ (per cm³) | Fermi level above the valence top (eV) |
| --- | --- | --- | --- | --- | --- |
| 300 | 1.29×10¹⁹ | 9.18×10²¹ | 54.04 | 0.00116 | 1.482 |
| 600 | 4.63×10¹⁹ | 1.46×10²² | 27.02 | 1.52×10⁹ | 1.546 |
| 900 | 1.22×10²⁰ | 1.75×10²² | 18.01 | 2.19×10¹³ | 1.590 |

### The Hall effect

With one kind of carrier alone, a Hall measurement gives n/r in place of the carriers' density n. With one time between collisions, the factor r is 1 for a single parabolic band, and departs from it where bands are warped or where light and heavy carriers conduct together. The sums were taken on a mesh of 75×63×49. For each carrier, S is the sum of v²(−∂f/∂E) along an axis, in 1/mₑ, and A is that of the slopes times the band's curvature in the plane of two axes, in 1/mₑ². For a field along axis 3, r₃ = A₁₂/(S₁S₂), and likewise for the others. None is given where the carriers would have to move along an axis with a mass over 3, since they would hop. A time that changes with energy would raise r. The fit and these sums took 14 s on 16 CPUs (AMD EPYC).

For electrons, axes 1, 2 and 3 lie along [1 0 −1], [0 −1 0] and [2 0 1].

| T (K) | Per cm³ | S₁ | S₂ | S₃ | A₂₃ | A₁₃ | A₁₂ | r₁ | r₂ | r₃ |
| --- | --- | --- | --- | --- | --- | --- | --- | --- | --- | --- |
| 300 | 10¹⁷ | 1.621 | 1.578 | 1.126 | 1.809 | 1.861 | 2.587 | 1.02 | 1.02 | 1.01 |
| 300 | 10¹⁹ | 1.585 | 1.543 | 1.088 | 1.713 | 1.763 | 2.478 | 1.02 | 1.02 | 1.01 |
| 300 | 10²⁰ | 1.326 | 1.306 | 0.8257 | 1.113 | 1.139 | 1.763 | 1.03 | 1.04 | 1.02 |
| 600 | 10¹⁷ | 1.214 | 1.220 | 0.7655 | 1.075 | 1.101 | 1.651 | 1.15 | 1.19 | 1.11 |
| 600 | 10¹⁹ | 1.190 | 1.199 | 0.7446 | 1.032 | 1.057 | 1.596 | 1.16 | 1.19 | 1.12 |
| 600 | 10²⁰ | 1.008 | 1.043 | 0.5920 | 0.7422 | 0.7564 | 1.212 | 1.20 | 1.27 | 1.15 |
| 900 | 10¹⁷ | 0.7763 | 0.8256 | 0.4490 | 0.5545 | 0.5684 | 0.8979 | 1.50 | 1.63 | 1.40 |
| 900 | 10¹⁹ | 0.7649 | 0.8154 | 0.4403 | 0.5395 | 0.5531 | 0.8769 | 1.50 | 1.65 | 1.41 |
| 900 | 10²⁰ | 0.6755 | 0.7359 | 0.3742 | 0.4288 | 0.4395 | 0.7185 | 1.56 | 1.75 | 1.45 |

### Limits

A mass's error bar is its largest change when a tenth of the k-points is left out of the fit. That covers the sampling alone, and not the functional or the model. Spin–orbit coupling is left out of S326, though heavy elements make up much of a band edge in the run that relaxed the cell, so that side's mass is uncertain. Spin–orbit coupling is left out, though it's strong in the open f shell of Eu. So the moments are of spin alone, and wherever f states carry the current these values may be off by far more than their error bars. Any open shell's filling is the one in which the run settled, and wasn't compared with others. No Boltzmann mobility is given. Moments that heat has disordered would scatter the carriers and change their bands, which this calculation leaves out. Whether the crystal can be doped is a question for its defects.

## Thermoelectric transport in BaEuZnBr6 (S326)

The bands are VASP's, in r²SCAN, with a Hubbard U where the polymorph has one.

The values are those of state S326, which stands for the polymorph. The bands, and any rates of scattering, are those of the calculation of the carriers.

### From the bands alone

The Seebeck coefficient S is the mean entropy that a carrier takes with it, over its charge. It depends on how the time between collisions changes with energy, and not on its size, so with few carriers, all of one kind, the bands nearly settle it. Rigid bands are filled to each doping. Two simple models show how much it hangs on the scattering: one time for all carriers, and a rate in proportion to the density of states, as sound waves give. σ/τ is the conductivity for each second of that one time. A mean S is tr(σS)/tr σ, in which each direction counts by its conductivity, so off-diagonal terms can put it outside the three entries shown. The second model's rate can turn the sign of S, which is that model's doing and no prediction. Where heat excites about as many carriers as the doping gives, electrons and holes cancel in S, which then hangs on the gap and on the ratio of their times.

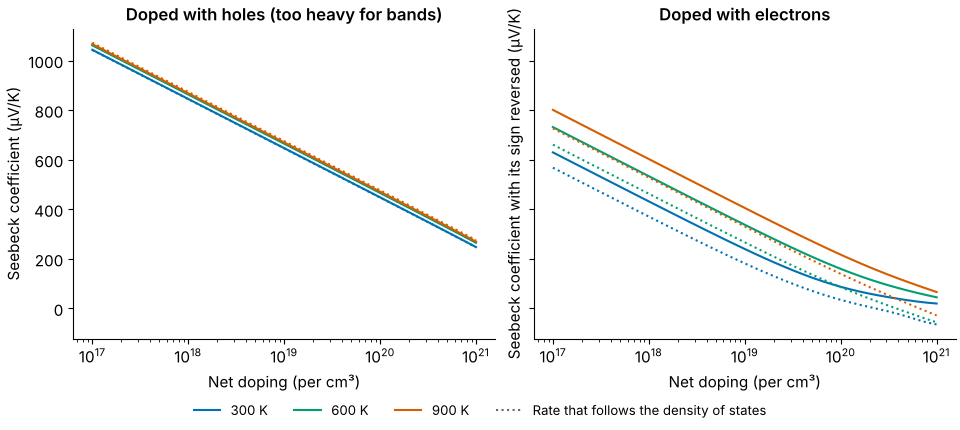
The Seebeck coefficient of BaEuZnBr6 (S326) from its bands alone, for grains side by side. Solid lines give every carrier the same time between collisions, and dotted ones a rate of scattering in proportion to the density of states. Where the carriers are too heavy for bands, the values are only formal.

With holes, which are too heavy for band transport, so that these are formal values, BoltzTraP2's sums give the following, with S in μV/K:

| T (K) | Net doping per cm³ | Fermi level into the band (eV) | S xx | S yy | S zz | Mean S | Mean S in the second model | σ/τ (S/(m s)) |
| --- | --- | --- | --- | --- | --- | --- | --- | --- |
| 300 | 10¹⁷ | −0.295 | +1074 | +1033 | +1036 | +1044 | +1043 | 1.34×10¹² |
| 300 | 3×10¹⁷ | −0.267 | +980 | +938 | +941 | +949 | +948 | 4.02×10¹² |
| 300 | 10¹⁸ | −0.236 | +876 | +834 | +838 | +845 | +845 | 1.34×10¹³ |
| 300 | 3×10¹⁸ | −0.207 | +781 | +740 | +743 | +751 | +750 | 4.02×10¹³ |
| 300 | 10¹⁹ | −0.176 | +677 | +636 | +639 | +647 | +646 | 1.34×10¹⁴ |
| 300 | 3×10¹⁹ | −0.148 | +583 | +541 | +544 | +552 | +551 | 4.02×10¹⁴ |
| 300 | 10²⁰ | −0.117 | +479 | +437 | +441 | +448 | +447 | 1.33×10¹⁵ |
| 300 | 3×10²⁰ | −0.088 | +384 | +342 | +345 | +353 | +352 | 3.94×10¹⁵ |
| 300 | 10²¹ | −0.056 | +278 | +236 | +240 | +248 | +247 | 1.25×10¹⁶ |
| 600 | 10¹⁷ | −0.615 | +1077 | +1053 | +1058 | +1062 | +1066 | 6.17×10¹¹ |
| 600 | 3×10¹⁷ | −0.558 | +982 | +958 | +964 | +967 | +971 | 1.85×10¹² |
| 600 | 10¹⁸ | −0.496 | +879 | +854 | +860 | +863 | +867 | 6.17×10¹² |
| 600 | 3×10¹⁸ | −0.439 | +784 | +760 | +765 | +769 | +773 | 1.85×10¹³ |
| 600 | 10¹⁹ | −0.377 | +680 | +656 | +661 | +665 | +669 | 6.17×10¹³ |
| 600 | 3×10¹⁹ | −0.320 | +585 | +561 | +567 | +570 | +574 | 1.85×10¹⁴ |
| 600 | 10²⁰ | −0.258 | +481 | +457 | +463 | +466 | +470 | 6.14×10¹⁴ |
| 600 | 3×10²⁰ | −0.200 | +386 | +362 | +367 | +371 | +375 | 1.82×10¹⁵ |
| 600 | 10²¹ | −0.136 | +280 | +256 | +262 | +265 | +269 | 5.86×10¹⁵ |
| 900 | 10¹⁷ | −0.936 | +1077 | +1060 | +1065 | +1067 | +1072 | 3.99×10¹¹ |
| 900 | 3×10¹⁷ | −0.851 | +982 | +965 | +970 | +972 | +978 | 1.20×10¹² |
| 900 | 10¹⁸ | −0.758 | +878 | +861 | +866 | +868 | +874 | 3.99×10¹² |
| 900 | 3×10¹⁸ | −0.672 | +784 | +767 | +771 | +774 | +779 | 1.20×10¹³ |
| 900 | 10¹⁹ | −0.579 | +680 | +663 | +668 | +670 | +675 | 3.99×10¹³ |
| 900 | 3×10¹⁹ | −0.494 | +585 | +568 | +573 | +575 | +581 | 1.20×10¹⁴ |
| 900 | 10²⁰ | −0.400 | +481 | +464 | +469 | +471 | +477 | 3.97×10¹⁴ |
| 900 | 3×10²⁰ | −0.314 | +386 | +369 | +374 | +376 | +381 | 1.18×10¹⁵ |
| 900 | 10²¹ | −0.219 | +280 | +263 | +268 | +270 | +276 | 3.81×10¹⁵ |

With four different tenths of the k-points left out of the fit, the mean S at 300 K and 10¹⁹ holes per cm³ is +646.9, +646.9, +646.9 and +646.7.

With electrons, BoltzTraP2's sums give the following, with S in μV/K:

| T (K) | Net doping per cm³ | Fermi level into the band (eV) | S xx | S yy | S zz | Mean S | Mean S in the second model | σ/τ (S/(m s)) |
| --- | --- | --- | --- | --- | --- | --- | --- | --- |
| 300 | 10¹⁷ | −0.126 | −627 | −632 | −628 | −630 | −568 | 4.06×10¹⁵ |
| 300 | 3×10¹⁷ | −0.097 | −532 | −538 | −534 | −535 | −474 | 1.22×10¹⁶ |
| 300 | 10¹⁸ | −0.065 | −429 | −434 | −430 | −432 | −371 | 4.05×10¹⁶ |
| 300 | 3×10¹⁸ | −0.036 | −336 | −341 | −337 | −339 | −278 | 1.21×10¹⁷ |
| 300 | 10¹⁹ | 0.000 | −237 | −243 | −238 | −240 | −182 | 3.96×10¹⁷ |
| 300 | 3×10¹⁹ | +0.040 | −154 | −161 | −155 | −158 | −103 | 1.13×10¹⁸ |
| 300 | 10²⁰ | +0.104 | −81 | −92 | −85 | −87 | −35 | 3.25×10¹⁸ |
| 300 | 3×10²⁰ | +0.191 | −29 | −57 | −47 | −47 | +10 | 7.05×10¹⁸ |
| 300 | 10²¹ | +0.297 | +34 | −38 | −18 | −20 | +65 | 1.13×10¹⁹ |
| 600 | 10¹⁷ | −0.317 | −718 | −741 | −730 | −732 | −661 | 3.00×10¹⁵ |
| 600 | 3×10¹⁷ | −0.260 | −624 | −647 | −635 | −637 | −566 | 9.01×10¹⁵ |
| 600 | 10¹⁸ | −0.198 | −520 | −543 | −532 | −534 | −463 | 3.00×10¹⁶ |
| 600 | 3×10¹⁸ | −0.141 | −426 | −449 | −437 | −440 | −369 | 8.96×10¹⁶ |
| 600 | 10¹⁹ | −0.076 | −323 | −348 | −336 | −338 | −267 | 2.94×10¹⁷ |
| 600 | 3×10¹⁹ | −0.014 | −233 | −259 | −246 | −248 | −177 | 8.48×10¹⁷ |
| 600 | 10²⁰ | +0.065 | −140 | −172 | −158 | −160 | −86 | 2.48×10¹⁸ |
| 600 | 3×10²⁰ | +0.154 | −66 | −111 | −96 | −96 | −14 | 5.54×10¹⁸ |
| 600 | 10²¹ | +0.268 | +2 | −57 | −50 | −45 | +56 | 9.82×10¹⁸ |
| 900 | 10¹⁷ | −0.551 | −778 | −813 | −801 | −801 | −726 | 1.93×10¹⁵ |
| 900 | 3×10¹⁷ | −0.466 | −684 | −719 | −706 | −706 | −632 | 5.78×10¹⁵ |
| 900 | 10¹⁸ | −0.372 | −580 | −615 | −603 | −603 | −528 | 1.92×10¹⁶ |
| 900 | 3×10¹⁸ | −0.287 | −486 | −521 | −508 | −508 | −433 | 5.75×10¹⁶ |
| 900 | 10¹⁹ | −0.192 | −382 | −418 | −405 | −406 | −330 | 1.90×10¹⁷ |
| 900 | 3×10¹⁹ | −0.105 | −289 | −326 | −313 | −313 | −238 | 5.53×10¹⁷ |
| 900 | 10²⁰ | −0.003 | −191 | −230 | −218 | −217 | −139 | 1.68×10¹⁸ |
| 900 | 3×10²⁰ | +0.100 | −108 | −152 | −141 | −139 | −56 | 4.03×10¹⁸ |
| 900 | 10²¹ | +0.231 | −29 | −75 | −72 | −66 | +28 | 8.05×10¹⁸ |

With four different tenths of the k-points left out of the fit, the mean S at 300 K and 10¹⁹ electrons per cm³ is −239.6, −240.2, −239.7 and −239.4.

### Limits

The error bar on a Seebeck coefficient from the bands alone is its largest change when a tenth of the k-points is left out of the fit. That covers the sampling alone, and not the functional or the model. Spin–orbit coupling is left out of S326, though heavy elements make up much of a band edge in the run that relaxed the cell, so that side's mass is uncertain. U − J is 5.3 eV on Eu f, as fixed by matching HSE06's gap in this compound. The moments were started opposed, as in the lowest of the calculated orders, and the cell ended with 0.0 μB. That state is kept at every temperature. Spin–orbit coupling is left out, though it's strong in the open f shell of Eu. So the moments are of spin alone, and wherever f states carry the current these values may be off by far more than their error bars. Any open shell's filling is the one in which the run settled, and wasn't compared with others. No power factor is given. Moments that heat has disordered would scatter the carriers and change their bands, which this calculation leaves out. The holes are so heavy that they may hop, and the Seebeck coefficient of a band then doesn't apply. The bands are taken as rigid, and as they are at 0 K. Whether the crystal can be doped so far, or survives these temperatures, isn't decided here.
